# Simulated properties of Li4Fe2SnBr14, polymorph S327

The nominal charges in Li4Fe2SnBr14 are Li +1, Fe +3, Sn +4 and Br -1. A structure search gave the polymorphs and their orderings their names. “The learned potential” is the interatomic potential of that search. These logs supplement a report on the compound, whose other calculations supply the inputs that aren't derived here.

S327, an ordered state, as relaxed in r²SCAN+rVV10 with no U, in fractional coordinates:
P-1; a 6.681, b 7.633, c 13.023, α 105.6, β 95.0, γ 108.6
Li 2i 0.193 0.416 0.773
Li 2i 0.597 0.210 0.634
Fe 2i 0.274 0.394 0.133
Sn 1b 0.000 0.000 0.500
Br 2i 0.018 0.252 0.977
Br 2i 0.500 0.281 0.843
Br 2i 0.489 0.771 0.854
Br 2i 0.886 0.056 0.690
Br 2i 0.280 0.856 0.564
Br 2i 0.298 0.350 0.572
Br 2i 0.099 0.429 0.285
Li has 5 or 6 Br at 2.66–2.80 Å; Fe has 4 Br at 2.30–2.38 Å; Sn has 6 Br at 2.62–2.63 Å.
By those neighbours, the Li polyhedra share edges with one another and form chains; no two Fe share an anion; no two Sn share an anion. All the bonds between cations and anions together form chains.

A calculation below may use another cell or other axes, or relax the structure again.

## The Hubbard U of Li4Fe2SnBr14, polymorph S327

Semilocal functionals spread the electrons of a partly filled d or f shell too far, because each electron partly repels itself. DFT+U adds a penalty on fractional occupations of that shell, and its strength U has to come from somewhere. Here it is calculated in two ways, in VASP 6.6.1 with r²SCAN.

The structure is polymorph S327. These are its lattice vectors in Å, and its atoms with their fractional coordinates:

```
   6.6815   -0.0084    0.0073
  -2.4227    7.2386   -0.0061
  -1.1543   -4.0731   12.3160
1 Li 0.1931 0.4155 0.7733
2 Li 0.5970 0.2097 0.6342
3 Li 0.4030 0.7903 0.3658
4 Li 0.8069 0.5845 0.2267
5 Fe 0.2741 0.3943 0.1333
6 Fe 0.7259 0.6057 0.8667
7 Br 0.0179 0.2523 0.9768
8 Br 0.5003 0.2810 0.8428
9 Br 0.4893 0.7711 0.8538
10 Br 0.8862 0.0556 0.6901
11 Br 0.5107 0.2289 0.1462
12 Br 0.2797 0.8562 0.5635
13 Br 0.2980 0.3500 0.5718
14 Br 0.7020 0.6500 0.4282
15 Br 0.7204 0.1438 0.4365
16 Br 0.0985 0.4290 0.2848
17 Br 0.1138 0.9444 0.3099
18 Br 0.9821 0.7477 0.0232
19 Br 0.4997 0.7190 0.1572
20 Br 0.9015 0.5710 0.7152
21 Sn 0.0000 1.0000 0.5000
```

### The U that matches a hybrid functional

A hybrid functional removes part of the same self-interaction error as a U does, with no parameter for each element. So one way to fix U is to ask at which value r²SCAN+U leaves the same moment on the open shell as HSE06 does. That moment measures how far the shell's electrons are shared with its neighbours. All these runs have the cell of 21 atoms, a 2×2×1 k-mesh and a cutoff of 500 eV, so that they can be compared directly. The U has Dudarev's form, in which it stands for U − J. Every run starts from the orbitals at U = 4 eV, directly or through its neighbours in U, and is restarted if it doesn't settle, sometimes from free atoms. The inputs shown are excerpts, and the cycles shown are the last start's last. HSE06 has PRECFOCK = Fast. In the tables of moments, ion 5 is Fe, ion 6 is Fe.

#### r²SCAN+U at U = 0 eV

```
DAV:   8    -0.281654833769E+03   -0.45771E-04   -0.74624E-05  1860   0.114E-01    0.671E-02
DAV:   9    -0.281654819560E+03    0.14209E-04   -0.20716E-04  2310   0.201E-01
   1 F= -.28165482E+03 E0= -.28165482E+03  d E =-.117420E-27  mag=    10.0000

 magnetization (x)
# of ion       s       p       d       f       tot
    5        0.019   0.048   3.747  -0.001   3.814
    6        0.019   0.048   3.747  -0.001   3.814
```

| Spin | Highest filled level (eV) | Lowest empty level (eV) |
| --- | --- | --- |
| 1 | -0.3722 | 1.6401 |
| 2 | -0.6619 | 1.2557 |

The gap is 1.2557 − (-0.3722) = 1.6279 eV.

#### r²SCAN+U at U = 2 eV

```
DAV:  10    -0.279661856714E+03   -0.12936E-03   -0.11306E-04  2070   0.948E-02    0.286E-01
DAV:  11    -0.279661871149E+03   -0.14434E-04   -0.27658E-05  1425   0.346E-02
   1 F= -.27966187E+03 E0= -.27966187E+03  d E =-.170440E-30  mag=    10.0000

 magnetization (x)
# of ion       s       p       d       f       tot
    5        0.020   0.048   3.881  -0.001   3.948
    6        0.020   0.048   3.881  -0.001   3.948
```

| Spin | Highest filled level (eV) | Lowest empty level (eV) |
| --- | --- | --- |
| 1 | -0.4385 | 1.6547 |
| 2 | -0.6308 | 1.5662 |

The gap is 1.5662 − (-0.4385) = 2.0047 eV.

#### r²SCAN+U at U = 4 eV

```
ENCUT = 500
LASPH = True
LMAXMIX = 6
EDIFF = 2.1e-05
ISMEAR = 0
SIGMA = 0.03
ISPIN = 2
LDAU = True
LDAUTYPE = 2
LDAUL = -1 2 -1 -1
LDAUU = 0 4 0 0
LDAUJ = 0 0 0 0
METAGGA = R2SCAN
ISTART = 0
ICHARG = 2
```

```
DAV:  17    -0.277860117119E+03   -0.29100E-04   -0.42958E-05  1680   0.136E-01    0.270E-02
DAV:  18    -0.277860130927E+03   -0.13808E-04   -0.26540E-05  1680   0.143E-01
   1 F= -.27786013E+03 E0= -.27786013E+03  d E =-.998328E-27  mag=     9.9998

 magnetization (x)
# of ion       s       p       d       f       tot
    5        0.022   0.048   4.006  -0.000   4.076
    6        0.022   0.048   4.006  -0.000   4.076
```

| Spin | Highest filled level (eV) | Lowest empty level (eV) |
| --- | --- | --- |
| 1 | -0.4608 | 1.6711 |
| 2 | -0.6079 | 1.6292 |

The gap is 1.6292 − (-0.4608) = 2.0900 eV.

#### r²SCAN+U at U = 6 eV

```
DAV:   7    -0.276240934043E+03    0.53493E-04   -0.17182E-03  2655   0.629E-01    0.725E-02
DAV:   8    -0.276240946502E+03   -0.12459E-04   -0.81776E-05  2205   0.997E-02
   1 F= -.27624095E+03 E0= -.27624095E+03  d E =-.161705E-12  mag=    10.0000

 magnetization (x)
# of ion       s       p       d       f       tot
    5        0.024   0.049   4.125  -0.000   4.197
    6        0.024   0.049   4.125  -0.000   4.197
```

| Spin | Highest filled level (eV) | Lowest empty level (eV) |
| --- | --- | --- |
| 1 | -0.4575 | 1.6874 |
| 2 | -0.5809 | 1.6634 |

The gap is 1.6634 − (-0.4575) = 2.1209 eV.

#### r²SCAN+U at U = 8 eV

```
DAV:   7    -0.274797994497E+03   -0.85272E-04   -0.91955E-04  2790   0.420E-01    0.786E-02
DAV:   8    -0.274797982537E+03    0.11959E-04   -0.61843E-05  1905   0.907E-02
   1 F= -.27479798E+03 E0= -.27479798E+03  d E =-.198827E-16  mag=    10.0000

 magnetization (x)
# of ion       s       p       d       f       tot
    5        0.026   0.050   4.236  -0.000   4.312
    6        0.026   0.050   4.236  -0.000   4.312
```

| Spin | Highest filled level (eV) | Lowest empty level (eV) |
| --- | --- | --- |
| 1 | -0.4460 | 1.7033 |
| 2 | -0.5573 | 1.6889 |

The gap is 1.6889 − (-0.4460) = 2.1349 eV.

#### r²SCAN+U at U = 10 eV

```
DAV:   8    -0.273524672432E+03    0.35895E-04   -0.10413E-04  2145   0.845E-02    0.396E-02
DAV:   9    -0.273524651549E+03    0.20882E-04   -0.54814E-05  1680   0.111E-01
   1 F= -.27352465E+03 E0= -.27352465E+03  d E =-.564087E-78  mag=    10.0000

 magnetization (x)
# of ion       s       p       d       f       tot
    5        0.028   0.052   4.340  -0.000   4.419
    6        0.028   0.052   4.340  -0.000   4.419
```

| Spin | Highest filled level (eV) | Lowest empty level (eV) |
| --- | --- | --- |
| 1 | -0.4306 | 1.7181 |
| 2 | -0.5357 | 1.7093 |

The gap is 1.7093 − (-0.4306) = 2.1399 eV.

#### HSE06

```
ENCUT = 500
LASPH = True
LMAXMIX = 6
EDIFF = 8.4e-05
ISMEAR = 0
SIGMA = 0.03
ISPIN = 2
GGA = PE
LHFCALC = True
HFSCREEN = 0.20787
ISTART = 1
ICHARG = 0
```

```
DAV:   6    -0.986002536656E+02   -0.12445E-03   -0.84085E-04  2580   0.450E-01    0.459E-01
DAV:   7    -0.986003120464E+02   -0.58381E-04   -0.86430E-05  1548   0.156E-01
   1 F= -.98600312E+02 E0= -.98600312E+02  d E =-.241092E-79  mag=    10.0000

 magnetization (x)
# of ion       s       p       d       f       tot
    5        0.015   0.050   3.894  -0.000   3.958
    6        0.015   0.050   3.894  -0.000   3.958
```

| Spin | Highest filled level (eV) | Lowest empty level (eV) |
| --- | --- | --- |
| 1 | -0.9353 | 1.8909 |
| 2 | -1.0517 | 1.8126 |

The gap is 1.8126 − (-0.9353) = 2.7479 eV.

#### Matching

HSE06's gap is 2.7479 eV, and the scan's gaps run from 1.6279 to 2.1399 eV. No two neighbouring runs with a gap and HSE06's spin state lie on either side of it, so the gap fixes no U.

Fe's mean moment is 3.8940 μB in HSE06, and 3.8810 and 4.0060 at U = 2 and 4 eV. So U = 2 + 2 × (3.8940 − 3.8810) / (4.0060 − 3.8810) = 2.21 eV. Atom by atom the same working gives 2.21, 2.21, and those that match have a standard deviation of 0.00 eV. The moment changes by 0.0625 μB per eV there, so its last printed digit is worth 0.02 eV. In quadrature these give ± 0.02 eV, which is numerical only.

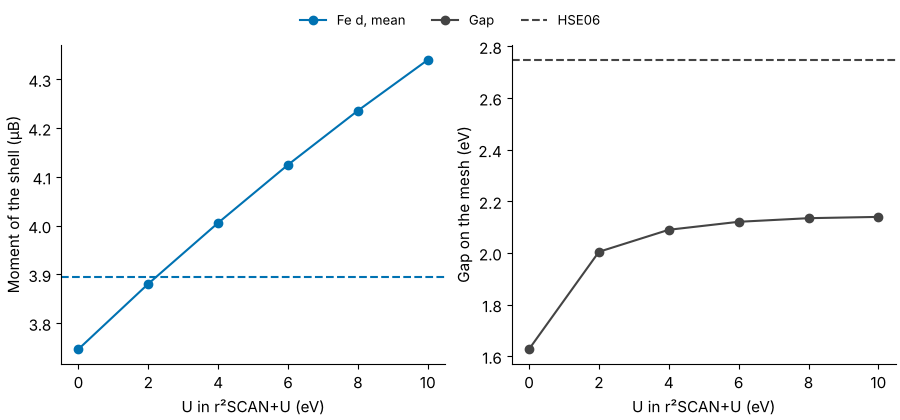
The open shell's moment (left) and the gap (right) in r²SCAN+U against U. The dashed lines are HSE06's values on the same cell and k-mesh.

### Linear response

The exact energy is straight between whole numbers of electrons, and a semilocal functional's is curved. DFT+U assumes that the same should hold for one shell. Linear response measures that curvature. The levels of one atom's shell are lowered by a small amount α, and the shell's electrons N are counted. With the density held the answer is χ₀ = dN/dα, which comes from the orbitals mixing anew, and in a metal also from their refilling. Once the density is self-consistent it is χ, which the electrons' repulsion has made smaller. Then U = 1/χ − 1/χ₀. In VASP the shift is LDAUTYPE = 3, whose LDAUU and LDAUJ lower the two spins' levels. It can't be joined with a U, so the state that answers is plain r²SCAN's. A meta-GGA's potential depends on the kinetic-energy density too, so that is held along with the density. The occupation matrices are held with them, which is why the bare count is read from the table of charges. Only the shifted atom's own answer is inverted, and not the matrix over all sites.

#### Fe (atom 5), in a cell of 21 atoms

The cell is the primitive one, which puts the shifted atom's nearest image 6.68 Å away, and the k-mesh is 3×3×2. The shifted atom is made a species of its own, so these outputs number the ions anew, with it as ion 1. Of the other Fe, ion 21 lies 5.05 Å from it.

The main lines of the ground state's input and its cycles, both from its last start if it needed several, the shell's occupation matrix for each spin, and the charges and moments:

```
ENCUT = 500
LASPH = True
LMAXMIX = 6
EDIFF = 4.2e-07
ISMEAR = 0
SIGMA = 0.03
ISPIN = 2
METAGGA = R2SCAN
LDAU = True
LDAUTYPE = 3
LDAUL = 2 -1 -1 -1 2
LDAUU = 0 0 0 0 0
LDAUJ = 0 0 0 0 0
ISTART = 0
ICHARG = 2
```

```
       N       E                     dE             d eps       ncg     rms          rms(c)
DAV:   1     0.153922329775E+04    0.15392E+04   -0.68197E+04  8133   0.372E+03
DAV:   2    -0.305253277010E+01   -0.15423E+04   -0.14559E+04  7947   0.115E+03
DAV:   3    -0.300919310414E+03   -0.29787E+03   -0.28827E+03  8076   0.317E+02
DAV:   4    -0.332929314388E+03   -0.32010E+02   -0.31477E+02  8151   0.112E+02
DAV:   5    -0.335290006524E+03   -0.23607E+01   -0.23168E+01  7998   0.342E+01
DAV:   6    -0.335538933382E+03   -0.24893E+00   -0.24509E+00  8097   0.121E+01    0.410E+01
DAV:   7    -0.281306068075E+03    0.54233E+02   -0.77490E+01  7440   0.160E+02    0.162E+01
DAV:   8    -0.282236516332E+03   -0.93045E+00   -0.10288E+01  8061   0.380E+01    0.148E+01
DAV:   9    -0.281785770800E+03    0.45075E+00   -0.15969E+00  7611   0.167E+01    0.101E+01
DAV:  10    -0.281595446099E+03    0.19032E+00   -0.16627E+00  7350   0.163E+01    0.422E+00
DAV:  11    -0.281677682684E+03   -0.82237E-01   -0.35671E-01  7674   0.107E+01    0.170E+00
DAV:  12    -0.281676626190E+03    0.10565E-02   -0.31531E-02  7845   0.196E+00    0.120E+00
DAV:  13    -0.281673888831E+03    0.27374E-02   -0.47365E-02  7413   0.513E+00    0.466E-01
DAV:  14    -0.281674400751E+03   -0.51192E-03   -0.83368E-03  7665   0.188E+00    0.244E-01
DAV:  15    -0.281674076889E+03    0.32386E-03   -0.23873E-03  7620   0.698E-01    0.132E-01
DAV:  16    -0.281674283431E+03   -0.20654E-03   -0.77703E-04  7503   0.214E-01    0.385E-02
DAV:  17    -0.281674310783E+03   -0.27352E-04   -0.14042E-04  7431   0.113E-01    0.247E-02
DAV:  18    -0.281674330137E+03   -0.19355E-04   -0.40618E-05  7341   0.514E-02    0.175E-02
DAV:  19    -0.281674336172E+03   -0.60351E-05   -0.12712E-05  7098   0.773E-02    0.648E-03
DAV:  20    -0.281674335204E+03    0.96849E-06   -0.38592E-06  5649   0.186E-02    0.406E-03
DAV:  21    -0.281674334260E+03    0.94405E-06   -0.83897E-07  3624   0.151E-02    0.338E-03
DAV:  22    -0.281674334109E+03    0.15093E-06   -0.38678E-07  3408   0.102E-02
   1 F= -.28167433E+03 E0= -.28167433E+03  d E =-.453200E-28  mag=    10.0000
```

```
spin component  1
  0.9289  0.0006  0.0000 -0.0003 -0.0015
  0.0006  0.9277 -0.0005  0.0000 -0.0009
  0.0000 -0.0005  0.9287 -0.0014  0.0008
 -0.0003  0.0000 -0.0014  0.9296 -0.0009
 -0.0015 -0.0009  0.0008 -0.0009  0.9293
spin component  2
  0.1784  0.0236  0.0275 -0.0041 -0.0478
  0.0236  0.1245  0.0009  0.0216 -0.0186
  0.0275  0.0009  0.1957  0.0039  0.0276
 -0.0041  0.0216  0.0039  0.2218 -0.0028
 -0.0478 -0.0186  0.0276 -0.0028  0.1674
```

```
 total charge
# of ion       s       p       d       f       tot
    1        2.163   6.391   5.509   0.009  14.073
   21        2.163   6.391   5.509   0.009  14.073

 magnetization (x)
# of ion       s       p       d       f       tot
    1        0.019   0.048   3.748  -0.001   3.815
   21        0.019   0.048   3.748  -0.001   3.815
```

The two traces add to 4.6442 + 0.8878 = 5.5320 d electrons. The table of charges is a slightly different projection, and has 5.509. A run with the density held has this input, and a self-consistent one ICHARG = 1 in place of 11:

```
ENCUT = 500
LASPH = True
LMAXMIX = 6
EDIFF = 4.2e-07
ISMEAR = 0
SIGMA = 0.03
ISPIN = 2
METAGGA = R2SCAN
LDAU = True
LDAUTYPE = 3
LDAUL = 2 -1 -1 -1 2
LDAUU = 0.4 0.0 0.0 0.0 0.0
LDAUJ = 0.4 0.0 0.0 0.0 0.0
ISTART = 1
ICHARG = 11
```

With the density held, and LDAUU = 0 and LDAUJ = 0, which should give back the ground state:

```
DAV:   5    -0.281674333584E+03   -0.81072E-08   -0.79622E-08  2841   0.544E-03
DAV:   6    -0.281674333590E+03   -0.62992E-08   -0.65024E-08  2778   0.459E-03
   1 F= -.28167433E+03 E0= -.28167433E+03  d E =-.120542E-15  mag=    10.0000

 total charge
# of ion       s       p       d       f       tot
    1        2.163   6.391   5.509   0.009  14.073
   21        2.163   6.391   5.509   0.009  14.073

 magnetization (x)
# of ion       s       p       d       f       tot
    1        0.019   0.048   3.748  -0.001   3.815
   21        0.019   0.048   3.748  -0.001   3.815
```

With the density held, and LDAUU = 0.4 and LDAUJ = 0.4:

```
DAV:   5    -0.283916642853E+03   -0.13446E-06   -0.13425E-06  3408   0.165E-02
DAV:   6    -0.283916642903E+03   -0.50364E-07   -0.50259E-07  3012   0.113E-02
   1 F= -.28391664E+03 E0= -.28391664E+03  d E =-.300012E-18  mag=    10.0000

 total charge
# of ion       s       p       d       f       tot
    1        2.163   6.389   5.660   0.009  14.221
   21        2.163   6.391   5.508   0.009  14.072

 magnetization (x)
# of ion       s       p       d       f       tot
    1        0.019   0.050   3.621  -0.000   3.689
   21        0.019   0.048   3.749  -0.001   3.815
```

With the density held, and LDAUU = -0.4 and LDAUJ = -0.4:

```
DAV:   5    -0.279488065577E+03   -0.13284E-06   -0.13279E-06  3435   0.169E-02
DAV:   6    -0.279488065633E+03   -0.55752E-07   -0.55630E-07  2976   0.125E-02
   1 F= -.27948807E+03 E0= -.27948807E+03  d E =-.330840E-12  mag=    10.0000

 total charge
# of ion       s       p       d       f       tot
    1        2.163   6.394   5.380   0.010  13.946
   21        2.163   6.391   5.509   0.009  14.073

 magnetization (x)
# of ion       s       p       d       f       tot
    1        0.019   0.047   3.852  -0.001   3.917
   21        0.019   0.048   3.748  -0.001   3.814
```

Self-consistent, with LDAUU = 0.4 and LDAUJ = 0.4:

```
DAV:  11    -0.283894173761E+03    0.46923E-06   -0.29442E-07  3336   0.153E-02    0.125E-03
DAV:  12    -0.283894173513E+03    0.24749E-06   -0.45746E-07  3570   0.105E-02
   1 F= -.28389417E+03 E0= -.28389417E+03  d E =-.114054E-25  mag=    10.0000

spin component  1
  0.9290  0.0006  0.0001 -0.0003 -0.0015
  0.0006  0.9277 -0.0005  0.0001 -0.0009
  0.0001 -0.0005  0.9288 -0.0013  0.0008
 -0.0003  0.0001 -0.0013  0.9297 -0.0009
 -0.0015 -0.0009  0.0008 -0.0009  0.9294
spin component  2
  0.1854  0.0243  0.0285 -0.0045 -0.0494
  0.0243  0.1298  0.0008  0.0223 -0.0191
  0.0285  0.0008  0.2033  0.0040  0.0288
 -0.0045  0.0223  0.0040  0.2302 -0.0031
 -0.0494 -0.0191  0.0288 -0.0031  0.1740
```

The traces are 4.6446 + 0.9227 = 5.5673.

Self-consistent, with LDAUU = -0.4 and LDAUJ = -0.4:

```
DAV:   9    -0.279468560215E+03   -0.32064E-06   -0.85818E-07  4083   0.175E-02    0.504E-03
DAV:  10    -0.279468560079E+03    0.13588E-06   -0.40678E-07  3399   0.127E-02
   1 F= -.27946856E+03 E0= -.27946856E+03  d E =-.101924E-18  mag=    10.0000

spin component  1
  0.9287  0.0006  0.0000 -0.0003 -0.0014
  0.0006  0.9275 -0.0005  0.0000 -0.0009
  0.0000 -0.0005  0.9285 -0.0014  0.0008
 -0.0003  0.0000 -0.0014  0.9294 -0.0009
 -0.0014 -0.0009  0.0008 -0.0009  0.9291
spin component  2
  0.1716  0.0230  0.0266 -0.0038 -0.0461
  0.0230  0.1193  0.0009  0.0209 -0.0181
  0.0266  0.0009  0.1882  0.0039  0.0265
 -0.0038  0.0209  0.0039  0.2136 -0.0025
 -0.0461 -0.0181  0.0265 -0.0025  0.1610
```

The traces are 4.6432 + 0.8537 = 5.4969.

With the density held, and LDAUU = 0.2 and LDAUJ = 0.2:

```
DAV:   5    -0.282787908105E+03   -0.47206E-07   -0.47195E-07  3012   0.115E-02
DAV:   6    -0.282787908130E+03   -0.24620E-07   -0.24687E-07  2814   0.840E-03
   1 F= -.28278791E+03 E0= -.28278791E+03  d E =-.466873E-17  mag=    10.0000

 total charge
# of ion       s       p       d       f       tot
    1        2.163   6.390   5.581   0.009  14.144
   21        2.163   6.391   5.509   0.009  14.072

 magnetization (x)
# of ion       s       p       d       f       tot
    1        0.019   0.049   3.688  -0.000   3.755
   21        0.019   0.048   3.748  -0.001   3.815
```

With the density held, and LDAUU = -0.2 and LDAUJ = -0.2:

```
DAV:   5    -0.280574741763E+03   -0.51748E-07   -0.51684E-07  3048   0.118E-02
DAV:   6    -0.280574741790E+03   -0.26688E-07   -0.26671E-07  2778   0.884E-03
   1 F= -.28057474E+03 E0= -.28057474E+03  d E =-.509574E-14  mag=    10.0000

 total charge
# of ion       s       p       d       f       tot
    1        2.163   6.393   5.442   0.009  14.007
   21        2.163   6.391   5.509   0.009  14.073

 magnetization (x)
# of ion       s       p       d       f       tot
    1        0.019   0.047   3.803  -0.001   3.868
   21        0.019   0.048   3.748  -0.001   3.814
```

Self-consistent, with LDAUU = 0.2 and LDAUJ = 0.2:

```
DAV:   9    -0.282782486313E+03    0.51424E-06   -0.52637E-07  3534   0.124E-02    0.207E-03
DAV:  10    -0.282782486361E+03   -0.48371E-07   -0.60356E-07  3462   0.116E-02
   1 F= -.28278249E+03 E0= -.28278249E+03  d E =-.232696E-11  mag=    10.0000

spin component  1
  0.9289  0.0006  0.0000 -0.0003 -0.0015
  0.0006  0.9277 -0.0005  0.0000 -0.0009
  0.0000 -0.0005  0.9288 -0.0013  0.0008
 -0.0003  0.0000 -0.0013  0.9296 -0.0009
 -0.0015 -0.0009  0.0008 -0.0009  0.9294
spin component  2
  0.1819  0.0240  0.0280 -0.0043 -0.0486
  0.0240  0.1272  0.0009  0.0219 -0.0188
  0.0280  0.0009  0.1995  0.0039  0.0282
 -0.0043  0.0219  0.0039  0.2260 -0.0030
 -0.0486 -0.0188  0.0282 -0.0030  0.1707
```

The traces are 4.6444 + 0.9053 = 5.5497.

Self-consistent, with LDAUU = -0.2 and LDAUJ = -0.2:

```
DAV:   9    -0.280569696738E+03   -0.58105E-06   -0.62238E-07  3444   0.141E-02    0.229E-03
DAV:  10    -0.280569696750E+03   -0.12380E-07   -0.32610E-07  3309   0.104E-02
   1 F= -.28056970E+03 E0= -.28056970E+03  d E =-.995923E-23  mag=    10.0000

spin component  1
  0.9288  0.0006  0.0000 -0.0003 -0.0014
  0.0006  0.9276 -0.0005  0.0000 -0.0009
  0.0000 -0.0005  0.9286 -0.0014  0.0008
 -0.0003  0.0000 -0.0014  0.9295 -0.0009
 -0.0014 -0.0009  0.0008 -0.0009  0.9292
spin component  2
  0.1750  0.0233  0.0271 -0.0040 -0.0469
  0.0233  0.1219  0.0009  0.0213 -0.0184
  0.0271  0.0009  0.1919  0.0039  0.0271
 -0.0040  0.0213  0.0039  0.2177 -0.0027
 -0.0469 -0.0184  0.0271 -0.0027  0.1642
```

The traces are 4.6437 + 0.8707 = 5.5144.

With the density held, and LDAUU = 0.4 and LDAUJ = -0.4:

```
DAV:   5    -0.283203221293E+03   -0.14431E-06   -0.14401E-06  3462   0.168E-02
DAV:   6    -0.283203221348E+03   -0.54950E-07   -0.55070E-07  2985   0.120E-02
   1 F= -.28320322E+03 E0= -.28320322E+03  d E =-.915289E-19  mag=    10.0000

 total charge
# of ion       s       p       d       f       tot
    1        2.163   6.393   5.405   0.010  13.970
   21        2.163   6.391   5.509   0.009  14.073

 magnetization (x)
# of ion       s       p       d       f       tot
    1        0.019   0.046   3.876  -0.001   3.940
   21        0.019   0.048   3.747  -0.001   3.814
```

With the density held, and LDAUU = -0.4 and LDAUJ = 0.4:

```
DAV:   5    -0.280201487137E+03   -0.12319E-06   -0.12304E-06  3381   0.165E-02
DAV:   6    -0.280201487187E+03   -0.50837E-07   -0.50819E-07  3003   0.117E-02
   1 F= -.28020149E+03 E0= -.28020149E+03  d E =-.826712E-12  mag=    10.0000

 total charge
# of ion       s       p       d       f       tot
    1        2.163   6.390   5.635   0.009  14.198
   21        2.163   6.391   5.508   0.009  14.072

 magnetization (x)
# of ion       s       p       d       f       tot
    1        0.019   0.051   3.596  -0.000   3.666
   21        0.019   0.048   3.749  -0.001   3.815
```

Self-consistent, with LDAUU = 0.4 and LDAUJ = -0.4:

```
DAV:  11    -0.283192522204E+03    0.53751E-06   -0.52204E-07  3471   0.135E-02    0.129E-03
DAV:  12    -0.283192522363E+03   -0.15885E-06   -0.20907E-06  4614   0.117E-02
   1 F= -.28319252E+03 E0= -.28319252E+03  d E =-.847895E-21  mag=    10.0000

spin component  1
  0.9333  0.0006  0.0002 -0.0003 -0.0016
  0.0006  0.9318 -0.0005  0.0002 -0.0010
  0.0002 -0.0005  0.9333 -0.0012  0.0009
 -0.0003  0.0002 -0.0012  0.9342 -0.0008
 -0.0016 -0.0010  0.0009 -0.0008  0.9336
spin component  2
  0.1674  0.0225  0.0261 -0.0036 -0.0451
  0.0225  0.1160  0.0009  0.0206 -0.0178
  0.0261  0.0009  0.1836  0.0039  0.0258
 -0.0036  0.0206  0.0039  0.2085 -0.0024
 -0.0451 -0.0178  0.0258 -0.0024  0.1569
```

The traces are 4.6662 + 0.8324 = 5.4986.

Self-consistent, with LDAUU = -0.4 and LDAUJ = 0.4:

```
DAV:  13    -0.280188510263E+03    0.76345E-06   -0.10968E-06  3903   0.104E-02    0.143E-03
DAV:  14    -0.280188510205E+03    0.57456E-07   -0.52112E-07  3651   0.108E-02
   1 F= -.28018851E+03 E0= -.28018851E+03  d E =-.165972E-13  mag=    10.0000

spin component  1
  0.9238  0.0005 -0.0002 -0.0004 -0.0012
  0.0005  0.9230 -0.0006 -0.0002 -0.0009
 -0.0002 -0.0006  0.9236 -0.0016  0.0007
 -0.0004 -0.0002 -0.0016  0.9243 -0.0010
 -0.0012 -0.0009  0.0007 -0.0010  0.9244
spin component  2
  0.1902  0.0248  0.0291 -0.0047 -0.0506
  0.0248  0.1337  0.0008  0.0226 -0.0194
  0.0291  0.0008  0.2086  0.0039  0.0295
 -0.0047  0.0226  0.0039  0.2360 -0.0033
 -0.0506 -0.0194  0.0295 -0.0033  0.1787
```

The traces are 4.6191 + 0.9472 = 5.5663.

For shifts of ±0.4 eV, χ₀ = (5.660 − 5.380) / 0.8 = 0.35000 and χ = (5.5673 − 5.4969) / 0.8 = 0.08800 electrons per eV. So U = 1/χ − 1/χ₀ = 11.36 − 2.86 = 8.51 eV, which the rounding of the printed numbers leaves uncertain by 0.02.

The energy falls by Nα + χα²/2, so the last cycles' energies give the same quantities by another road: χ₀ = (2 × (-281.6743336) − (-283.9166429) − (-279.4880656)) / 0.4² = 0.35026, and χ = (2 × (-281.6743341) − (-283.8941735) − (-279.4685601)) / 0.4² = 0.08791. From these U = 8.52 eV.

For shifts of ±0.2 eV, χ₀ = (5.581 − 5.442) / 0.4 = 0.34750 and χ = (5.5497 − 5.5144) / 0.4 = 0.08825 electrons per eV. So U = 1/χ − 1/χ₀ = 11.33 − 2.88 = 8.45 eV, which the rounding of the printed numbers leaves uncertain by 0.04.

The energy falls by Nα + χα²/2, so the last cycles' energies give the same quantities by another road: χ₀ = (2 × (-281.6743336) − (-282.7879081) − (-280.5747418)) / 0.2² = 0.34957, and χ = (2 × (-281.6743341) − (-282.7824864) − (-280.5696967)) / 0.2² = 0.08787. From these U = 8.52 eV.

For Hund's J the two spins are counted apart. With the density held they are half the sum and half the difference of the charge and the moment.

| Run | Lowering of ↑ (eV) | Of ↓ (eV) | ↑ electrons | ↓ electrons |
| --- | --- | --- | --- | --- |
| bare | 0.4 | 0.4 | 4.6405 | 1.0195 |
| bare | -0.4 | -0.4 | 4.6160 | 0.7640 |
| bare | 0.4 | -0.4 | 4.6405 | 0.7645 |
| bare | -0.4 | 0.4 | 4.6155 | 1.0195 |
| screened | 0.4 | 0.4 | 4.6446 | 0.9227 |
| screened | -0.4 | -0.4 | 4.6432 | 0.8537 |
| screened | 0.4 | -0.4 | 4.6662 | 0.8324 |
| screened | -0.4 | 0.4 | 4.6191 | 0.9472 |

Half the sum of the two kinds of shift's slopes is the answer to ↑ alone, and half their difference that to ↓ alone. With a row for each spin that answers and a column for each that is shifted, χ₀ = [[0.0309, -0.0003], [0.0003, 0.3191]] and χ = [[0.0303, -0.0286], [-0.0286, 0.1149]]. Then f = χ⁻¹ − χ₀⁻¹ = [[10.79, 10.69], [10.77, 8.24]] eV, and J = (f↑↓ + f↓↑ − f↑↑ − f↓↓) / 4 = 0.61 eV. With no numerical error f↑↓ and f↓↑ would be equal. That formula weighs the two spins equally. Under opposite shifts they really change by a = 0.0589 and b = -0.1435 per eV, and with those weights J = −((f↑↑ − f↓↑)a + (f↑↓ − f↓↓)b) / (2(a − b)) = 0.86 eV. The latter is the one quoted, and moving the printed numbers at random by their rounding moves it by 0.040 eV.

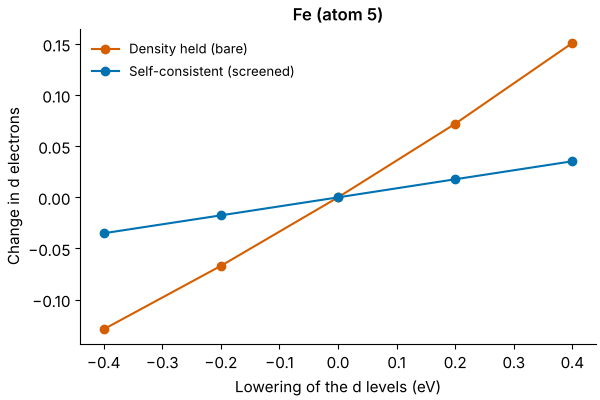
The electrons that one atom's shell gains as its levels are lowered, in the cell of 21 atoms. U is the inverse slope of the screened line less that of the bare one.

#### Results of the linear response

Fe (atom 5) has U = 8.51 eV in the cell of 21 atoms, from the counts. Its errors are 0.02 eV from the printed digits, 0.01 eV from the difference between counts and energies, 0.00 eV from halving the shift (by the energies), or 0.03 eV in quadrature. Its J is 0.86 ± 0.26 eV, with 0.04 from the printed digits, 0.26 from the weighting of the spins.

### The U that is adopted

All of this crystal's polymorphs share one U for each element, so that their results can be compared. It was fixed on polymorph S90, and is rounded to 0.1 eV. Fe takes the U that matches HSE06's moment, since a d shell's sharing of electrons with its neighbours sets bond lengths and magnetic couplings.

| Element | U (eV) | Fixed by |
| --- | --- | --- |
| Fe | 2.2 | HSE06's moment |

That U was fixed without the runs above, on state S90 of polymorph S90, which gave this scan.

| Functional | Fe d, mean (μB) | Gap (eV) |
| --- | --- | --- |
| r²SCAN+U, U = 0 eV | 3.750 | 1.573 |
| r²SCAN+U, U = 2 eV | 3.885 | 2.005 |
| r²SCAN+U, U = 4 eV | 4.011 | 2.162 |
| r²SCAN+U, U = 6 eV | 4.131 | 2.213 |
| r²SCAN+U, U = 8 eV | 4.242 | 2.237 |
| r²SCAN+U, U = 10 eV | 4.346 | 2.253 |
| HSE06 | 3.899 | 2.782 |

#### Matching, in state S90

HSE06's gap is 2.7817 eV, and the scan's gaps run from 1.5728 to 2.2526 eV. No two neighbouring runs with a gap and HSE06's spin state lie on either side of it, so the gap fixes no U.

Fe's mean moment is 3.8990 μB in HSE06, and 3.8850 and 4.0110 at U = 2 and 4 eV. So U = 2 + 2 × (3.8990 − 3.8850) / (4.0110 − 3.8850) = 2.22 eV. Atom by atom the same working gives 2.22, 2.22, and those that match have a standard deviation of 0.00 eV. The moment changes by 0.0630 μB per eV there, so its last printed digit is worth 0.02 eV. In quadrature these give ± 0.02 eV, which is numerical only.

### Wall times of this state's scan and responses

```
VASP, r²SCAN+U at U = 4 eV, begun from free atoms: 21 atoms, 2×2×1 k-mesh, 72 s with any restarts, on 60 CPU cores (Intel(R) Xeon(R) Processor)
VASP, r²SCAN+U at U = 2 eV, begun from another U's orbitals: 21 atoms, 2×2×1 k-mesh, 50 s with any restarts, on 60 CPU cores (Intel(R) Xeon(R) Processor)
VASP, r²SCAN+U at U = 0 eV, begun from another U's orbitals: 21 atoms, 2×2×1 k-mesh, 43 s with any restarts, on 60 CPU cores (Intel(R) Xeon(R) Processor)
VASP, r²SCAN+U at U = 6 eV, begun from another U's orbitals: 21 atoms, 2×2×1 k-mesh, 41 s with any restarts, on 60 CPU cores (Intel(R) Xeon(R) Processor)
VASP, r²SCAN+U at U = 8 eV, begun from another U's orbitals: 21 atoms, 2×2×1 k-mesh, 40 s with any restarts, on 60 CPU cores (Intel(R) Xeon(R) Processor)
VASP, r²SCAN+U at U = 10 eV, begun from another U's orbitals: 21 atoms, 2×2×1 k-mesh, 44 s with any restarts, on 60 CPU cores (Intel(R) Xeon(R) Processor)
VASP, HSE06, begun from r²SCAN+U's orbitals: 21 atoms, 2×2×1 k-mesh, 175 s with any restarts, on 48 CPU cores (Intel(R) Xeon(R) Processor)
VASP, r²SCAN's ground state, from free atoms: 21 atoms, 3×3×2 k-mesh, 191 s with any restarts, on 60 CPU cores (Intel(R) Xeon(R) Processor)
VASP, r²SCAN, with the density held, after a shift of 0 eV on atom 5: 21 atoms, 3×3×2 k-mesh, 34 s with any restarts, on 60 CPU cores (Intel(R) Xeon(R) Processor)
VASP, r²SCAN, with the density held, after a shift of 0.4 eV on atom 5: 21 atoms, 3×3×2 k-mesh, 39 s with any restarts, on 60 CPU cores (Intel(R) Xeon(R) Processor)
VASP, r²SCAN, with the density held, after a shift of -0.4 eV on atom 5: 21 atoms, 3×3×2 k-mesh, 37 s with any restarts, on 60 CPU cores (Intel(R) Xeon(R) Processor)
VASP, r²SCAN, self-consistent, after a shift of 0.4 eV on atom 5: 21 atoms, 3×3×2 k-mesh, 95 s with any restarts, on 60 CPU cores (Intel(R) Xeon(R) Processor)
VASP, r²SCAN, self-consistent, after a shift of -0.4 eV on atom 5: 21 atoms, 3×3×2 k-mesh, 82 s with any restarts, on 60 CPU cores (Intel(R) Xeon(R) Processor)
VASP, r²SCAN, with the density held, after a shift of 0.2 eV on atom 5: 21 atoms, 3×3×2 k-mesh, 37 s with any restarts, on 60 CPU cores (Intel(R) Xeon(R) Processor)
VASP, r²SCAN, with the density held, after a shift of -0.2 eV on atom 5: 21 atoms, 3×3×2 k-mesh, 37 s with any restarts, on 60 CPU cores (Intel(R) Xeon(R) Processor)
VASP, r²SCAN, self-consistent, after a shift of 0.2 eV on atom 5: 21 atoms, 3×3×2 k-mesh, 69 s with any restarts, on 60 CPU cores (Intel(R) Xeon(R) Processor)
VASP, r²SCAN, self-consistent, after a shift of -0.2 eV on atom 5: 21 atoms, 3×3×2 k-mesh, 70 s with any restarts, on 60 CPU cores (Intel(R) Xeon(R) Processor)
VASP, r²SCAN, with the density held, after opposite shifts of 0.4 eV on atom 5: 21 atoms, 3×3×2 k-mesh, 34 s with any restarts, on 60 CPU cores (Intel(R) Xeon(R) Processor)
VASP, r²SCAN, with the density held, after opposite shifts of -0.4 eV on atom 5: 21 atoms, 3×3×2 k-mesh, 33 s with any restarts, on 60 CPU cores (Intel(R) Xeon(R) Processor)
VASP, r²SCAN, self-consistent, after opposite shifts of 0.4 eV on atom 5: 21 atoms, 3×3×2 k-mesh, 89 s with any restarts, on 60 CPU cores (Intel(R) Xeon(R) Processor)
VASP, r²SCAN, self-consistent, after opposite shifts of -0.4 eV on atom 5: 21 atoms, 3×3×2 k-mesh, 114 s with any restarts, on 60 CPU cores (Intel(R) Xeon(R) Processor)
```

### Limits

The open shells' moments start parallel. That need not be the lowest spin order, so gaps in another order or on another k-mesh will differ. There is no spin–orbit coupling, and the atoms are held where r²SCAN+rVV10 put them. The runs leave out rVV10. A U belongs to the projectors on which it acts, here those of VASP's Fe_sv_GW, and doesn't carry over to another code or another PAW file. Only the atoms named were shifted. Any other kind of site may answer differently, which the errors leave out. A matched U is a fit to HSE06, and the linear response's is a curvature of r²SCAN's energy, so the two need not agree, and neither's error covers their difference. The response is from one cell only, whose size is untested, for Fe (atom 5). The adopted U was fixed earlier, on state S90 of polymorph S90, and can differ from this state's.

## Charges and bonding of Li4Fe2SnBr14 in polymorph S327

It is one ordered structure, in space group P-1.

Bader's analysis divides space at the surfaces across which the electron density has no gradient, so that each nucleus has a basin. The basins were found in the density of all electrons, rebuilt from the projector-augmented waves, with the weights of Yu and Trinkle in critic2. The smooth valence density was then added up in them, since a grid can't resolve the cusps at the nuclei.

The cell has 21 atoms, and these vectors in Å, which fix the axes x, y and z and all fractional coordinates: a₁ = (6.6815, -0.0084, 0.0073); a₂ = (-2.4227, 7.2386, -0.0061); a₃ = (-1.1543, -4.0731, 12.3160). The density is that of r²SCAN+rVV10 in VASP at 600 eV, on a 4×4×2 mesh of k-points, and is tabulated on a grid of 120×128×240 points. A Hubbard U − J of 2.2 eV on the d shell of Fe is added, as calculated in VASP for this composition, chosen within the range tried to match HSE06's moment, and the structure is kept as it was relaxed, without a U and with the relaxation's own spins. The spins are parallel, as in the relaxation, which need not be the lowest order.

```
       N       E                     dE             d eps       ncg     rms          rms(c)
DAV:   1     0.145130970823E+04    0.14513E+04   -0.76950E+04 16110   0.402E+03
DAV:   2    -0.905475693054E+02   -0.15419E+04   -0.14595E+04 15945   0.106E+03
DAV:   3    -0.316390874268E+03   -0.22584E+03   -0.22334E+03 16800   0.233E+02
DAV:   4    -0.325148737583E+03   -0.87579E+01   -0.87132E+01 13335   0.381E+01
DAV:   5    -0.325739601485E+03   -0.59086E+00   -0.58650E+00 15900   0.173E+01
DAV:   6    -0.325756787025E+03   -0.17186E-01   -0.17123E-01 11115   0.167E+00    0.407E+01
DAV:   7    -0.274536126526E+03    0.51221E+02   -0.84990E+01 15255   0.177E+02    0.156E+01
DAV:   8    -0.275377841011E+03   -0.84171E+00   -0.86690E+00 15855   0.283E+01    0.154E+01
DAV:   9    -0.275199063052E+03    0.17878E+00   -0.53838E-01 15630   0.820E+00    0.135E+01
DAV:  10    -0.274818832783E+03    0.38023E+00   -0.33087E+00 14715   0.279E+01    0.384E+00
DAV:  11    -0.274894590636E+03   -0.75758E-01   -0.32751E-01 13275   0.602E+00    0.242E+00
DAV:  12    -0.274896672436E+03   -0.20818E-02   -0.37968E-02 15975   0.280E+00    0.159E+00
DAV:  13    -0.274899112233E+03   -0.24398E-02   -0.44845E-03 14085   0.864E-01    0.817E-01
DAV:  14    -0.274897615254E+03    0.14970E-02   -0.13144E-02 14505   0.215E+00    0.327E-01
DAV:  15    -0.274898179057E+03   -0.56380E-03   -0.23746E-03 15300   0.578E-01    0.142E-01
DAV:  16    -0.274898280705E+03   -0.10165E-03   -0.31189E-04 14775   0.307E-01    0.747E-02
DAV:  17    -0.274898326012E+03   -0.45308E-04   -0.22770E-04 14475   0.196E-01    0.267E-02
DAV:  18    -0.274898351437E+03   -0.25425E-04   -0.44054E-05 12375   0.642E-02    0.138E-02
DAV:  19    -0.274898356484E+03   -0.50467E-05   -0.71832E-06  6600   0.321E-02
   1 F= -.27489836E+03 E0= -.27489836E+03  d E =-.136993E-22  mag=     9.9998
```

This is critic2's table, with the atoms in order of atomic number. Volumes are in bohr³, each of 0.14818 Å³. The last column has the valence electrons in each basin, and the columns cp, ncp and mult, which label the sites, aren't used. Nor are Pop and Lap, the sums of the whole density and its Laplacian, which the cusps spoil.

```
* Integrated atomic properties
# Integrable properties 1 to 4
# Id   cp   ncp   Name  Z   mult     Volume            Pop             Lap          electrons
  1    1    1      Li   3   --   2.82975740E+01  2.08632654E+00  3.69188259E-03  2.08636598E+00
  2    2    2      Li   3   --   2.60593790E+01  2.09201761E+00 -6.77653872E-01  2.09203552E+00
  3    3    2      Li   3   --   2.60593790E+01  2.09201761E+00 -6.77653872E-01  2.09203552E+00
  4    4    1      Li   3   --   2.82975740E+01  2.08632654E+00  3.69188271E-03  2.08636598E+00
  5    5    3      Fe   26  --   8.11622507E+01  2.41512561E+01 -1.96409493E+00  1.45828397E+01
  6    6    3      Fe   26  --   8.11622507E+01  2.41512561E+01 -1.96409493E+00  1.45828397E+01
  7    7    4      Br   35  --   2.74823172E+02  3.50498405E+01  1.23883670E+00  7.51428868E+00
  8    8    5      Br   35  --   2.60199007E+02  3.79840892E+01  5.92579371E+00  7.61999144E+00
  9    9    6      Br   35  --   2.82601354E+02  3.61443726E+01 -2.79072539E+00  7.56232522E+00
  10   10   7      Br   35  --   2.45252017E+02  3.45508117E+01  6.25741504E+00  7.59937407E+00
  11   11   6      Br   35  --   2.82601354E+02  3.61443726E+01 -2.79072539E+00  7.56232522E+00
  12   12   8      Br   35  --   2.50267812E+02  3.43089698E+01 -9.22034654E+00  7.60099136E+00
  13   13   9      Br   35  --   2.49683055E+02  3.54863746E+01  1.22351510E+00  7.60276658E+00
  14   14   9      Br   35  --   2.49683055E+02  3.54863746E+01  1.22351510E+00  7.60276658E+00
  15   15   8      Br   35  --   2.50267812E+02  3.43089698E+01 -9.22034650E+00  7.60099136E+00
  16   16   10     Br   35  --   2.61361853E+02  3.53788918E+01  4.51017616E-01  7.62994057E+00
  17   17   7      Br   35  --   2.45252017E+02  3.45508117E+01  6.25741494E+00  7.59937407E+00
  18   18   4      Br   35  --   2.74823172E+02  3.50498405E+01  1.23883675E+00  7.51428868E+00
  19   19   5      Br   35  --   2.60199007E+02  3.79840892E+01  5.92579372E+00  7.61999144E+00
  20   20   10     Br   35  --   2.61361853E+02  3.53788918E+01  4.51017617E-01  7.62994057E+00
  21   21   11     Sn   50  --   9.84023085E+01  2.47279077E+02 -8.94898619E-01  1.22181645E+01
------------------------------------------------------------------------------------------------
  Sum                            4.01781726E+03  8.01744978E+02 -2.86828783E-10  1.56000003E+02
```

critic2 took 10.6 s, reading the grids included, with 16 threads (Intel(R) Xeon(R) Processor).

The basins hold 156.000 of the cell's 156 valence electrons, and fill 595.38 of its 595.38 Å³. An atom's charge is the valence count that the calculation gives it, less the electrons N in its basin. Its radius is that of a sphere of the basin's volume.

The moments are sums of VASP's spin density in soft-edged spheres round the atoms, as large as can be without overlapping (radii Fe 1.04 Å, Br 1.04 Å). They miss the spin between the spheres, so they can lie below VASP's projected moments.

| Site | Atoms | Fractional position | Valence | N | Charge (e) | Volume (Å³) | Radius (Å) | Moment in a sphere (μB) |
| --- | --- | --- | --- | --- | --- | --- | --- | --- |
| Li1 | 2 | 0.193 0.416 0.773 | 3 | 2.086 | +0.914 | 4.19 | 1.00 | 0.00, 0.00 |
| Li2 | 2 | 0.597 0.210 0.634 | 3 | 2.092 | +0.908 | 3.86 | 0.97 | 0.00, 0.00 |
| Fe | 2 | 0.274 0.394 0.133 | 16 | 14.583 | +1.417 | 12.03 | 1.42 | +3.90, +3.90 |
| Sn | 1 | 0.000 0.000 0.500 | 14 | 12.218 | +1.782 | 14.58 | 1.52 | 0.00 |
| Br1 | 2 | 0.018 0.252 0.977 | 7 | 7.514 | -0.514 | 40.72 | 2.13 | +0.16, +0.16 |
| Br2 | 2 | 0.500 0.281 0.843 | 7 | 7.620 | -0.620 | 38.56 | 2.10 | +0.12, +0.12 |
| Br3 | 2 | 0.489 0.771 0.854 | 7 | 7.562 | -0.562 | 41.88 | 2.15 | +0.14, +0.14 |
| Br4 | 2 | 0.886 0.056 0.690 | 7 | 7.599 | -0.599 | 36.34 | 2.05 | 0.00, 0.00 |
| Br5 | 2 | 0.280 0.856 0.564 | 7 | 7.601 | -0.601 | 37.09 | 2.07 | 0.00, 0.00 |
| Br6 | 2 | 0.298 0.350 0.572 | 7 | 7.603 | -0.603 | 37.00 | 2.07 | 0.00, 0.00 |
| Br7 | 2 | 0.099 0.429 0.285 | 7 | 7.630 | -0.630 | 38.73 | 2.10 | +0.11, +0.11 |

For an error bar the charges were found again in r²SCAN+U with lighter settings: 500 eV, a 2×2×1 mesh, a grid of 96×108×180 points and no rVV10.

```
* Integrated atomic properties
# Integrable properties 1 to 4
# Id   cp   ncp   Name  Z   mult     Volume            Pop             Lap          electrons
  1    1    1      Li   3   --   2.86225778E+01  2.08681441E+00 -2.36444160E-01  2.08705405E+00
  2    2    2      Li   3   --   2.63240068E+01  2.09247158E+00  4.45335186E-01  2.09288347E+00
  3    3    2      Li   3   --   2.63240068E+01  2.09247158E+00  4.45335186E-01  2.09288347E+00
  4    4    1      Li   3   --   2.86225778E+01  2.08681441E+00 -2.36444160E-01  2.08705405E+00
  5    5    3      Fe   26  --   8.09810862E+01  2.36975567E+01  1.04439445E+00  1.45825678E+01
  6    6    3      Fe   26  --   8.09810862E+01  2.36975567E+01  1.04439445E+00  1.45825678E+01
  7    7    4      Br   35  --   2.74748846E+02  3.42859639E+01 -7.57804422E+00  7.51448324E+00
  8    8    5      Br   35  --   2.60074446E+02  3.42696806E+01  4.71038040E-01  7.61955853E+00
  9    9    6      Br   35  --   2.82808141E+02  3.43628487E+01 -2.46582008E+00  7.56214984E+00
  10   10   7      Br   35  --   2.44880527E+02  4.12408190E+01  4.46284557E+01  7.59639121E+00
  11   11   6      Br   35  --   2.82808141E+02  3.43628487E+01 -2.46582008E+00  7.56214984E+00
  12   12   8      Br   35  --   2.50272081E+02  3.40713438E+01  3.11680137E+01  7.60065576E+00
  13   13   9      Br   35  --   2.49610147E+02  3.55195474E+01  6.00498214E+00  7.60283105E+00
  14   14   9      Br   35  --   2.49610147E+02  3.55195474E+01  6.00498214E+00  7.60283105E+00
  15   15   8      Br   35  --   2.50272081E+02  3.40713438E+01  3.11680137E+01  7.60065576E+00
  16   16   10     Br   35  --   2.61307612E+02  3.44385769E+01 -1.05820122E+01  7.63039139E+00
  17   17   7      Br   35  --   2.44880527E+02  4.12408190E+01  4.46284553E+01  7.59639121E+00
  18   18   4      Br   35  --   2.74748846E+02  3.42859639E+01 -7.57804372E+00  7.51448324E+00
  19   19   5      Br   35  --   2.60074446E+02  3.42696806E+01  4.71038040E-01  7.61955853E+00
  20   20   10     Br   35  --   2.61307612E+02  3.44385769E+01 -1.05820122E+01  7.63039139E+00
  21   21   11     Sn   50  --   9.85583140E+01  4.43581155E+02 -1.25799797E+02  1.22220707E+01
------------------------------------------------------------------------------------------------
  Sum                            4.01781726E+03  9.95712402E+02  8.40572056E-11  1.56000003E+02
```

Then they were found with those settings in the hybrid HSE06, with no U.

```
       N       E                     dE             d eps       ncg     rms          rms(c)
DAV:   1    -0.985810398531E+02   -0.98581E+02   -0.25385E+00  2055   0.169E+01    0.148E+00
DAV:   2    -0.986029900406E+02   -0.21950E-01   -0.19567E-01  2850   0.485E+00    0.115E+00
DAV:   3    -0.986017021165E+02    0.12879E-02   -0.83619E-03  2400   0.147E+00    0.816E-01
DAV:   4    -0.986000191482E+02    0.16830E-02   -0.37747E-03  2145   0.686E-01    0.581E-01
DAV:   5    -0.985998052323E+02    0.21392E-03   -0.21844E-03  1665   0.479E-01    0.432E-01
DAV:   6    -0.985999035993E+02   -0.98367E-04   -0.61433E-04  1095   0.367E-01    0.325E-01
DAV:   7    -0.985999787847E+02   -0.75185E-04   -0.63980E-04  1200   0.374E-01    0.241E-01
DAV:   8    -0.986000864486E+02   -0.10766E-03   -0.62690E-04  1170   0.295E-01    0.177E-01
DAV:   9    -0.986001576740E+02   -0.71225E-04   -0.23401E-04  1005   0.320E-01    0.130E-01
DAV:  10    -0.986002151241E+02   -0.57450E-04   -0.27513E-04   975   0.231E-01    0.974E-02
DAV:  11    -0.986002528614E+02   -0.37737E-04   -0.15284E-04   975   0.272E-01    0.721E-02
DAV:  12    -0.986002812894E+02   -0.28428E-04   -0.13141E-04   945   0.209E-01    0.536E-02
DAV:  13    -0.986003030053E+02   -0.21716E-04   -0.11114E-04   975   0.212E-01    0.395E-02
DAV:  14    -0.986003195912E+02   -0.16586E-04   -0.90380E-05   870   0.188E-01
   1 F= -.98600320E+02 E0= -.98600320E+02  d E =-.840445E-76  mag=    10.0000
```

```
* Integrated atomic properties
# Integrable properties 1 to 4
# Id   cp   ncp   Name  Z   mult     Volume            Pop             Lap          electrons
  1    1    1      Li   3   --   2.91147122E+01  2.09380504E+00 -2.44779489E-01  2.09393709E+00
  2    2    2      Li   3   --   2.67363813E+01  2.09992667E+00  3.54529210E-01  2.10020287E+00
  3    3    2      Li   3   --   2.67363545E+01  2.09992561E+00  3.54526679E-01  2.10020264E+00
  4    4    1      Li   3   --   2.91146560E+01  2.09380384E+00 -2.44793252E-01  2.09393696E+00
  5    5    3      Fe   26  --   8.16850123E+01  2.37070341E+01  1.03107082E+00  1.45917609E+01
  6    6    3      Fe   26  --   8.16849995E+01  2.37070315E+01  1.03105714E+00  1.45917608E+01
  7    7    4      Br   35  --   2.74500862E+02  3.42822040E+01 -7.23839458E+00  7.51110386E+00
  8    8    5      Br   35  --   2.59821820E+02  3.42653902E+01  3.77805743E-01  7.61521183E+00
  9    9    6      Br   35  --   2.82547103E+02  3.43594386E+01 -2.47060190E+00  7.55887584E+00
  10   10   7      Br   35  --   2.44738742E+02  4.12409646E+01  4.18940763E+01  7.59647890E+00
  11   11   6      Br   35  --   2.82547180E+02  3.43594380E+01 -2.47059888E+00  7.55887646E+00
  12   12   8      Br   35  --   2.50170378E+02  3.40710003E+01  2.19774234E+01  7.60029744E+00
  13   13   9      Br   35  --   2.49466993E+02  3.55188883E+01  5.86853320E+00  7.60218731E+00
  14   14   9      Br   35  --   2.49466959E+02  3.55188869E+01  5.86899213E+00  7.60218788E+00
  15   15   8      Br   35  --   2.50170396E+02  3.40709972E+01  2.19778594E+01  7.60029813E+00
  16   16   10     Br   35  --   2.60946178E+02  3.44343348E+01 -1.13239148E+01  7.62614319E+00
  17   17   7      Br   35  --   2.44738847E+02  4.12409634E+01  4.18941671E+01  7.59648068E+00
  18   18   4      Br   35  --   2.74500852E+02  3.42822049E+01 -7.23831301E+00  7.51110417E+00
  19   19   5      Br   35  --   2.59821793E+02  3.42653904E+01  3.77881162E-01  7.61521076E+00
  20   20   10     Br   35  --   2.60946164E+02  3.44343353E+01 -1.13235135E+01  7.62614317E+00
  21   21   11     Sn   50  --   9.83608755E+01  4.43553667E+02 -1.00453013E+02  1.22076026E+01
------------------------------------------------------------------------------------------------
  Sum                            4.01781726E+03  9.95699630E+02 -2.32986963E-10  1.56000003E+02
```

The error bar is the root of the sum of the squares of the two changes in each element's mean. It covers the settings and the choice between these two functionals, and not the choice of how to divide space.

| Element | First run (e) | Lighter settings (e) | HSE06 (e) | ± |
| --- | --- | --- | --- | --- |
| Li | +0.911 | +0.910 | +0.903 | 0.007 |
| Fe | +1.417 | +1.417 | +1.408 | 0.009 |
| Sn | +1.782 | +1.778 | +1.792 | 0.015 |
| Br | -0.590 | -0.590 | -0.587 | 0.002 |

Hirshfeld's rule divides space otherwise. It shares the density at each point among the atoms in proportion to their free, neutral densities, and usually gives smaller charges. Here it was applied to the smooth valence density of the first run.

```
* Integrated atomic properties
# Integrable properties 1 to 4
# Id   cp   ncp   Name  Z   mult     Volume            Pop             Lap          electrons
  1    1    1      Li   3   --   1.25937549E+02  2.91543757E+00  1.79195149E+00  2.89111636E+00
  2    2    2      Li   3   --   1.09445776E+02  2.94040919E+00  1.81359975E+00  2.91297007E+00
  3    3    2      Li   3   --   1.09445776E+02  2.94040919E+00  1.81359975E+00  2.91297007E+00
  4    4    1      Li   3   --   1.25937549E+02  2.91543757E+00  1.79195149E+00  2.89111636E+00
  5    5    3      Fe   26  --   1.66623569E+02  2.52649002E+01  1.26288205E+00  1.56466158E+01
  6    6    3      Fe   26  --   1.66623569E+02  2.52649002E+01  1.26288205E+00  1.56466158E+01
  7    7    4      Br   35  --   2.29652088E+02  3.46461244E+01 -5.94737836E-01  7.12636214E+00
  8    8    5      Br   35  --   2.14791586E+02  3.74477052E+01 -8.88222967E-01  7.10310979E+00
  9    9    6      Br   35  --   2.38899654E+02  3.56911113E+01 -6.77078391E-01  7.12677419E+00
  10   10   7      Br   35  --   2.05069338E+02  3.40396517E+01 -9.20300675E-01  7.10210338E+00
  11   11   6      Br   35  --   2.38899654E+02  3.56911113E+01 -6.77078391E-01  7.12677419E+00
  12   12   8      Br   35  --   2.09206328E+02  3.37967636E+01 -9.33540347E-01  7.10241075E+00
  13   13   9      Br   35  --   2.08333968E+02  3.49720857E+01 -9.42436083E-01  7.10210797E+00
  14   14   9      Br   35  --   2.08333968E+02  3.49720857E+01 -9.42436083E-01  7.10210797E+00
  15   15   8      Br   35  --   2.09206328E+02  3.37967636E+01 -9.33540347E-01  7.10241075E+00
  16   16   10     Br   35  --   2.12493677E+02  3.48389355E+01 -8.84629123E-01  7.11010837E+00
  17   17   7      Br   35  --   2.05069338E+02  3.40396517E+01 -9.20300674E-01  7.10210338E+00
  18   18   4      Br   35  --   2.29652088E+02  3.46461244E+01 -5.94737836E-01  7.12636214E+00
  19   19   5      Br   35  --   2.14791586E+02  3.74477052E+01 -8.88222967E-01  7.10310979E+00
  20   20   10     Br   35  --   2.12493677E+02  3.48389355E+01 -8.84629123E-01  7.11010837E+00
  21   21   11     Sn   50  --   1.76910191E+02  2.48638729E+02  1.94502426E+00  1.35526449E+01
------------------------------------------------------------------------------------------------
  Sum                            4.01781726E+03  8.01744978E+02 -3.42878836E-09  1.56000003E+02
```

critic2 took 20.4 s, reading the grids included, with 16 threads (Intel(R) Xeon(R) Processor).

| Element | Valence | Mean N | Hirshfeld charge (e) | Bader charge (e) |
| --- | --- | --- | --- | --- |
| Li | 3 | 2.902 | +0.098 | +0.911 |
| Fe | 16 | 15.647 | +0.353 | +1.417 |
| Sn | 14 | 13.553 | +0.447 | +1.782 |
| Br | 7 | 7.110 | -0.110 | -0.590 |

The nominal charges are oxidation states that were assumed with the composition, and not calculated, so they need not be this structure's. Against them the mean Bader charges are Li +0.91 for +1 (91%), Fe +1.42 for +3 (47%), Sn +1.78 for +4 (45%) and Br -0.59 for -1 (59%).

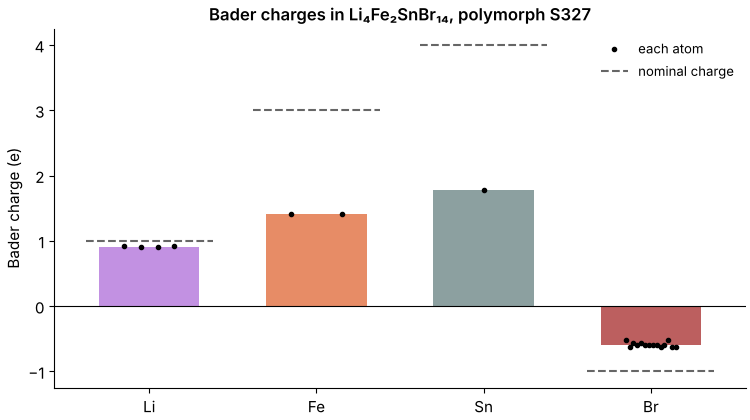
The Bader charge of each atom (dots) and each element's mean (bars), with the assumed nominal charges (dashed).

Neighbours are pairs with no third atom in the sphere that they span, and within 1.2 times either atom's nearest distance, with each distance scaled by the two covalent radii. A contact with under a fifth of the density of the densest one between the same elements is left out, as is one whose line dips twice. Along each pair's straight line the density of all electrons was interpolated, and its least value found. That lies close to the bond critical point of an unbent bond. It is low where closed shells touch, and higher where electrons are shared. Its place divides the distance into two radii.

| Pair | Distance (Å) | In the cell | Least density (e/Å³) | First radius (Å) | Second radius (Å) |
| --- | --- | --- | --- | --- | --- |
| Fe–Br1 | 2.298 | 2 | 0.597 | 1.03 | 1.26 |
| Fe–Br3 | 2.337 | 2 | 0.554 | 1.05 | 1.29 |
| Fe–Br2 | 2.373 | 2 | 0.516 | 1.07 | 1.31 |
| Fe–Br7 | 2.379 | 2 | 0.509 | 1.07 | 1.31 |
| Sn–Br4 | 2.618 | 2 | 0.427 | 1.20 | 1.41 |
| Sn–Br5 | 2.628 | 2 | 0.419 | 1.21 | 1.42 |
| Sn–Br6 | 2.630 | 2 | 0.417 | 1.21 | 1.42 |
| Li1–Br3 | 2.658 | 2 | 0.082 | 0.85 | 1.81 |
| Li2–Br5 | 2.702 | 2 | 0.074 | 0.86 | 1.84 |
| Li2–Br4 | 2.703 | 2 | 0.073 | 0.86 | 1.84 |
| Li1–Br4 | 2.710 | 2 | 0.072 | 0.87 | 1.84 |
| Li2–Br7 | 2.710 | 2 | 0.072 | 0.87 | 1.84 |
| Li2–Br6 | 2.711 | 2 | 0.072 | 0.87 | 1.84 |
| Li1–Br6 | 2.732 | 2 | 0.069 | 0.87 | 1.86 |
| Li1–Br7 | 2.735 | 2 | 0.067 | 0.88 | 1.86 |
| Li2–Br5 | 2.738 | 2 | 0.068 | 0.88 | 1.86 |
| Li1–Br2 | 2.757 | 2 | 0.065 | 0.88 | 1.87 |
| Li2–Br2 | 2.798 | 2 | 0.059 | 0.90 | 1.90 |

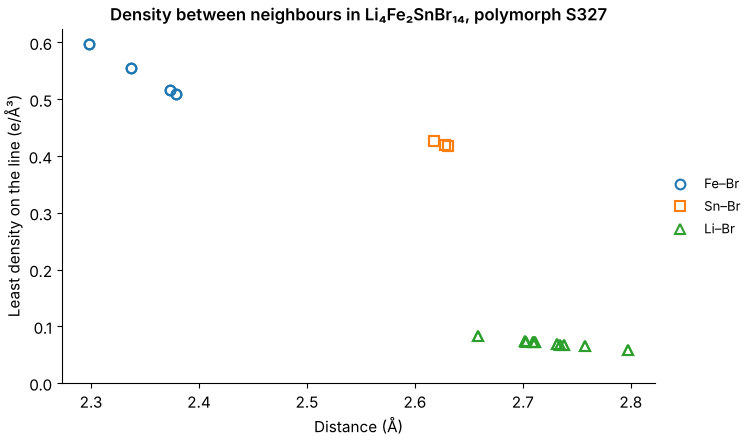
The least electron density on the straight line between each pair of neighbours, against their distance.

This is the density in e/Å³ along the densest contact of each pair of elements, against the share of the way from the first atom to the second.

| Share | Fe–Br, 2.30 Å | Sn–Br, 2.62 Å | Li–Br, 2.66 Å |
| --- | --- | --- | --- |
| 0.15 | 21 | 22.9 | 1.43 |
| 0.20 | 10.3 | 10.7 | 0.425 |
| 0.25 | 4.41 | 4.06 | 0.149 |
| 0.30 | 1.93 | 1.61 | 0.0862 |
| 0.35 | 0.991 | 0.778 | 0.0875 |
| 0.40 | 0.669 | 0.503 | 0.115 |
| 0.45 | 0.597 | 0.43 | 0.164 |
| 0.50 | 0.646 | 0.445 | 0.242 |
| 0.55 | 0.777 | 0.525 | 0.361 |
| 0.60 | 0.974 | 0.672 | 0.542 |
| 0.65 | 1.25 | 0.899 | 0.807 |
| 0.70 | 1.68 | 1.23 | 1.18 |
| 0.75 | 2.82 | 1.83 | 1.8 |
| 0.80 | 7.76 | 4.1 | 3.88 |
| 0.85 | 30.2 | 16.9 | 15.7 |

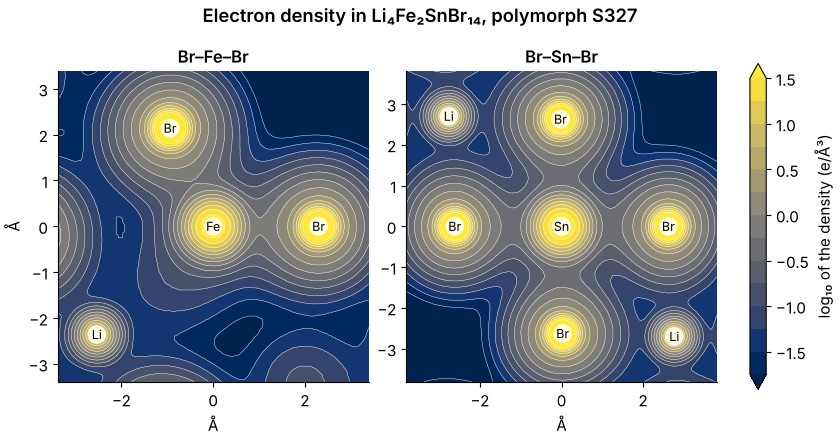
The density of all electrons in planes through Br–Fe–Br and Br–Sn–Br, with contours a quarter of a decade apart. Atoms within 0.35 Å of a plane are labelled.

The electron localisation function, ELF, is near 1 where electrons pair, 0.5 in a uniform gas, and near 0 between closed shells. It was found from the smooth valence orbitals, as the mean of the two spins', on a grid of 40×48×80 points, so it is only qualitative near a nucleus, and means nothing inside the cores. These are its values along the same lines.

| Share | Fe–Br | Sn–Br | Li–Br |
| --- | --- | --- | --- |
| 0.25 | 0.53 | 0.15 | 0.03 |
| 0.30 | 0.34 | 0.26 | 0.01 |
| 0.35 | 0.20 | 0.29 | 0.06 |
| 0.40 | 0.22 | 0.28 | 0.36 |
| 0.45 | 0.38 | 0.37 | 0.69 |
| 0.50 | 0.58 | 0.57 | 0.80 |
| 0.55 | 0.74 | 0.73 | 0.84 |
| 0.60 | 0.82 | 0.81 | 0.87 |
| 0.65 | 0.84 | 0.83 | 0.88 |
| 0.70 | 0.82 | 0.83 | 0.88 |
| 0.75 | 0.77 | 0.80 | 0.86 |

| Pair | Mean ELF where the density is least |
| --- | --- |
| Fe–Br | 0.39 |
| Sn–Br | 0.40 |
| Li–Br | 0.02 |

Its maxima above 0.6 that lie over 0.45 Å from every nucleus mark bonding pairs, lone pairs, or the closed outer shell of an anion or a cation. One this close to a heavy atom can lie inside its core. In a void with almost no density the function is unreliable. Those over 0.5 Å beyond the nearest atom's covalent radius aren't listed. This is the highest beside each site.

| Nearest site | ELF | Fractional position | Distance (Å) | Next nearest | Its distance (Å) |
| --- | --- | --- | --- | --- | --- |
| Br4 | 0.91 | 0.875 0.958 0.712 | 0.85 | Br7 | 3.03 |
| Br5 | 0.91 | 0.225 0.792 0.600 | 0.80 | Sn | 2.96 |
| Br6 | 0.91 | 0.725 0.604 0.475 | 0.81 | Sn | 2.91 |
| Br7 | 0.91 | 0.050 0.333 0.300 | 0.78 | Fe | 2.80 |
| Br2 | 0.91 | 0.475 0.771 0.112 | 0.82 | Fe | 2.86 |
| Br3 | 0.91 | 0.500 0.146 0.088 | 0.83 | Fe | 2.76 |
| Br1 | 0.90 | 0.900 0.250 0.988 | 0.81 | Fe | 2.71 |

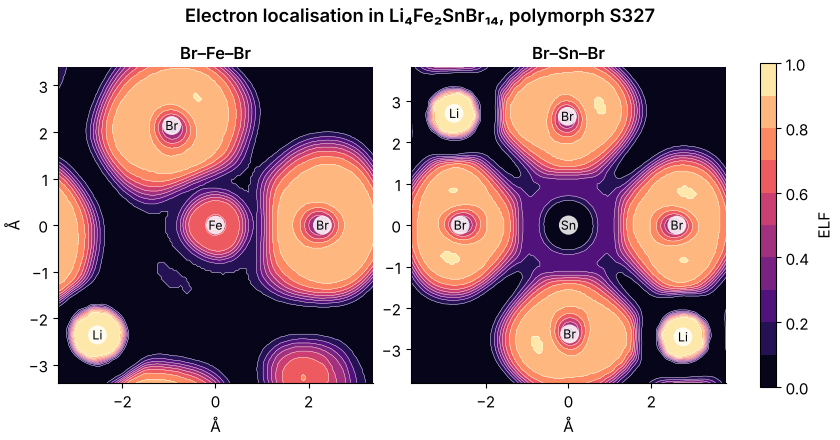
The electron localisation function of the valence electrons in planes through Br–Fe–Br and Br–Sn–Br. Atoms within 0.35 Å of a plane are labelled, and values inside their cores mean nothing. Any specks or ragged edges where the density is low are numerical noise.

VASP averages an electron's electrostatic energy in the smooth density over a small sphere round each nucleus. Between atoms of one element, a lower energy tends to bind the core electrons more tightly. It isn't a core level, which also feels exchange and correlation, and the true shape of the atom's own shells inside its sphere. So calculated core levels can split by more or less. These are VASP's values in eV, with the atoms in order of atomic number.

```
 average (electrostatic) potential at core
       1 -45.1882       2 -44.9959       3 -44.9959       4 -45.1882       5 -97.8127
       6 -97.8127       7 -69.0392       8 -69.3424       9 -69.1553      10 -69.4603
      11 -69.1553      12 -69.3949      13 -69.4335      14 -69.4335      15 -69.3949
      16 -69.3555      17 -69.4603      18 -69.0392      19 -69.3424      20 -69.3555
      21 -86.5097
```

| Site | Energy at the core (eV) | Below the element's mean (eV) | Madelung potential of the Bader charges (V) | Of the nominal charges (V) |
| --- | --- | --- | --- | --- |
| Li1 | -45.188 | +0.10 | -6.32 | -7.52 |
| Li2 | -44.996 | -0.10 | -6.21 | -7.34 |
| Fe | -97.813 | 0.00 | -10.71 | -21.99 |
| Sn | -86.510 | 0.00 | -11.79 | -25.51 |
| Br1 | -69.039 | -0.27 | +4.41 | +9.05 |
| Br2 | -69.342 | +0.03 | +6.43 | +10.41 |
| Br3 | -69.155 | -0.16 | +4.63 | +8.48 |
| Br4 | -69.460 | +0.15 | +6.22 | +10.53 |
| Br5 | -69.395 | +0.08 | +6.14 | +10.38 |
| Br6 | -69.433 | +0.12 | +6.30 | +10.65 |
| Br7 | -69.356 | +0.04 | +6.26 | +10.07 |

The Madelung potentials are Ewald sums over point charges at the other nuclei. A higher one binds electrons more tightly, but it leaves out the atom's own charge and the shapes of its neighbours, so it need not follow small shifts. Their energy, E = ½ Σ qV, is -2.91 eV per atom with the Bader charges and -9.59 with the nominal ones.

## Thermal expansion and heat capacity of polymorph S327

The phonons here are calculated in the learned interatomic potential that was used for the structure search.

A harmonic crystal doesn't expand. A real one does because its frequencies change with strain, so that straining it can lower the phonons' free energy at the cost of some elastic energy. Two routes are taken. The first expands to first order about the static structure, which gives every direction. The second finds the least of the free energy over several volumes, which also gives the bulk modulus against temperature, but it keeps the static shape of the cell at each volume. Neither includes the change of frequency that the phonons' own amplitudes bring.

### Polymorph S327

The structure (P-1, 21 atoms) was taken from DFT and relaxed again in the learned potential, since phonons need a structure at rest in the forces that are used. Its volume went from 28.351 to 27.316 Å³ per atom, a change of −3.7%, and the furthest that an atom moved within the cell was 0.551 Å. The conventional cell is then a = 6.763, b = 7.327 and c = 13.659 Å, with α = 107.0°, β = 92.2° and γ = 115.5°. A shaken copy fell 3.2 meV per atom lower than the unshaken one had relaxed to, ending in P-1, and that copy is the one used.

The force constants come from moving each of the 21 atoms of the primitive cell by ±0.02 Å along three axes, in a supercell of 231 atoms whose shortest repeat is 19.5 Å. On a mesh of 12×12×6 wave vectors, which avoids Γ, the frequencies reach 9.91 THz and average 4.15 THz. The lowest is 0.11 THz, so none is imaginary.

The mesh's modes are spread as follows, per atom of the crystal. Each mode is divided among the elements by their shares of its kinetic energy.

| Frequency (THz) | All | Li | Fe | Br | Sn |
| --- | --- | --- | --- | --- | --- |
| 0.00 to 0.33 | 0.0046 | 0.0001 | 0.0004 | 0.0038 | 0.0004 |
| 0.33 to 0.66 | 0.0338 | 0.0006 | 0.0027 | 0.0277 | 0.0028 |
| 0.66 to 0.99 | 0.1034 | 0.0015 | 0.0089 | 0.0862 | 0.0068 |
| 0.99 to 1.32 | 0.1662 | 0.0019 | 0.0132 | 0.1411 | 0.0101 |
| 1.32 to 1.65 | 0.2125 | 0.0027 | 0.0148 | 0.1856 | 0.0094 |
| 1.65 to 1.98 | 0.2579 | 0.0031 | 0.0175 | 0.2298 | 0.0076 |
| 1.98 to 2.31 | 0.1544 | 0.0026 | 0.0058 | 0.1440 | 0.0020 |
| 2.31 to 2.64 | 0.2421 | 0.0043 | 0.0111 | 0.2243 | 0.0024 |
| 2.64 to 2.97 | 0.1217 | 0.0018 | 0.0073 | 0.1115 | 0.0012 |
| 2.97 to 3.30 | 0.2340 | 0.0068 | 0.0137 | 0.2056 | 0.0080 |
| 3.30 to 3.63 | 0.2312 | 0.0048 | 0.0024 | 0.2014 | 0.0225 |
| 3.96 to 4.29 | 0.0535 | 0.0248 | 0.0003 | 0.0283 | 0.0000 |
| 4.29 to 4.63 | 0.1228 | 0.0558 | 0.0010 | 0.0660 | 0.0000 |
| 4.63 to 4.96 | 0.0142 | 0.0092 | 0.0002 | 0.0048 | 0.0000 |
| 5.29 to 5.62 | 0.1088 | 0.0740 | 0.0028 | 0.0256 | 0.0064 |
| 5.62 to 5.95 | 0.1321 | 0.0536 | 0.0012 | 0.0693 | 0.0080 |
| 5.95 to 6.28 | 0.1392 | 0.0286 | 0.0010 | 0.1024 | 0.0073 |
| 6.28 to 6.61 | 0.0737 | 0.0431 | 0.0022 | 0.0184 | 0.0100 |
| 6.61 to 6.94 | 0.0474 | 0.0274 | 0.0021 | 0.0104 | 0.0075 |
| 6.94 to 7.27 | 0.0345 | 0.0194 | 0.0026 | 0.0070 | 0.0055 |
| 7.27 to 7.60 | 0.0421 | 0.0287 | 0.0039 | 0.0060 | 0.0035 |
| 7.60 to 7.93 | 0.0697 | 0.0408 | 0.0060 | 0.0115 | 0.0114 |
| 7.93 to 8.26 | 0.0485 | 0.0182 | 0.0151 | 0.0114 | 0.0038 |
| 8.26 to 8.59 | 0.0715 | 0.0273 | 0.0254 | 0.0167 | 0.0022 |
| 8.59 to 8.92 | 0.0580 | 0.0242 | 0.0196 | 0.0122 | 0.0020 |
| 8.92 to 9.25 | 0.0342 | 0.0156 | 0.0113 | 0.0066 | 0.0006 |
| 9.25 to 9.58 | 0.0874 | 0.0262 | 0.0413 | 0.0193 | 0.0006 |
| 9.58 to 9.91 | 0.1005 | 0.0246 | 0.0520 | 0.0232 | 0.0008 |

#### Heat capacity and entropy

With x = hν/kT, a mode adds k·x²eˣ/(eˣ − 1)² to the heat capacity, k[x/(eˣ − 1) − ln(1 − e⁻ˣ)] to the entropy, and hν/2 + kT ln(1 − e⁻ˣ) to the free energy. These are averaged over the mesh, and given per atom. The mean square frequency is 24.21 THz², which corresponds to a Debye temperature of (h/k)·√(5⟨ν²⟩/3) = 305 K.

| T (K) | Free energy (meV) | Energy (meV) | Entropy (k) | Cv (k) | Cv (J/(g K)) |
| --- | --- | --- | --- | --- | --- |
| 0 | 25.72 | 25.72 | 0.0000 | 0.0000 | 0.0000 |
| 30 | 25.38 | 26.46 | 0.4170 | 0.7656 | 0.0971 |
| 40 | 24.91 | 27.25 | 0.6809 | 1.0746 | 0.1363 |
| 50 | 24.20 | 28.29 | 0.9492 | 1.3320 | 0.1689 |
| 75 | 21.46 | 31.72 | 1.5871 | 1.8153 | 0.2302 |
| 100 | 17.42 | 36.00 | 2.1571 | 2.1422 | 0.2717 |
| 125 | 12.21 | 40.87 | 2.6606 | 2.3642 | 0.2998 |
| 150 | 5.99 | 46.14 | 3.1059 | 2.5164 | 0.3191 |
| 200 | −9.07 | 57.42 | 3.8578 | 2.6992 | 0.3423 |
| 250 | −27.05 | 69.28 | 4.4717 | 2.7975 | 0.3548 |
| 300 | −47.46 | 81.47 | 4.9873 | 2.8553 | 0.3621 |
| 350 | −69.93 | 93.86 | 5.4304 | 2.8918 | 0.3667 |
| 400 | −94.18 | 106.37 | 5.8182 | 2.9162 | 0.3698 |
| 450 | −120.00 | 118.98 | 6.1627 | 2.9332 | 0.3720 |
| 500 | −147.23 | 131.64 | 6.4724 | 2.9456 | 0.3736 |
| 600 | −205.40 | 157.10 | 7.0111 | 2.9619 | 0.3756 |
| 700 | −267.83 | 182.67 | 7.4685 | 2.9719 | 0.3769 |
| 800 | −333.94 | 208.31 | 7.8658 | 2.9784 | 0.3777 |
| 900 | −403.27 | 234.00 | 8.2168 | 2.9829 | 0.3783 |
| 1000 | −475.45 | 259.72 | 8.5313 | 2.9861 | 0.3787 |

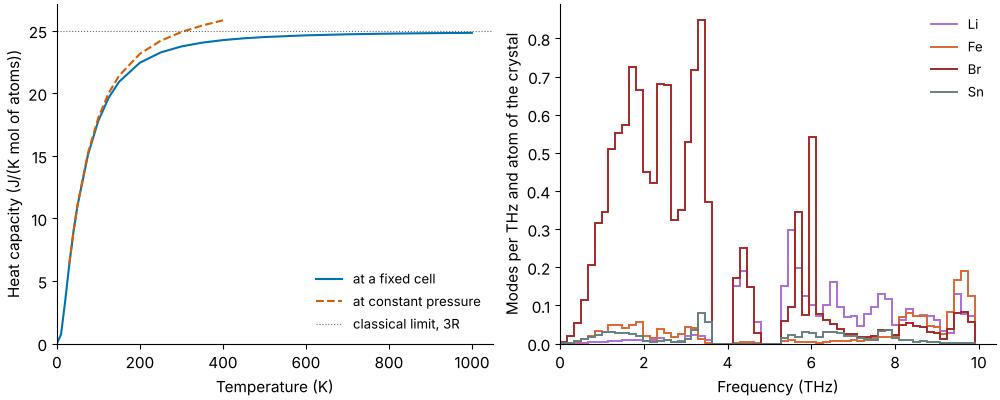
The lattice's heat capacity in S327 (left), and the density of the phonons from which it comes, divided among the elements by their shares of each mode's kinetic energy (right). The curve at constant pressure ends before the strain from warming passes 1.7% in the mean or 3% in one direction.

#### Stiffness

The cell was strained by ±0.6% in each of the six Voigt directions, with shears as engineering strains, and its atoms were relaxed each time. x, y and z are the Cartesian axes in which the conventional cell's unit vectors are a = (0.999, −0.051, 0.009), b = (−0.384, 0.923, −0.040), c = (−0.062, −0.301, 0.952). Stresses are in GPa, and positive in tension.

| Strain | xx | yy | zz | yz | xz | xy | Energy (meV/atom) | Largest shift (Å) |
| --- | --- | --- | --- | --- | --- | --- | --- | --- |
| +xx | 0.181 | 0.037 | 0.046 | 0.004 | 0.013 | −0.002 | 0.094 | 0.015 |
| −xx | −0.193 | −0.039 | −0.050 | −0.004 | −0.016 | 0.002 | 0.098 | 0.015 |
| +yy | 0.037 | 0.095 | 0.050 | −0.007 | 0.005 | −0.009 | 0.050 | 0.015 |
| −yy | −0.039 | −0.104 | −0.053 | 0.008 | −0.006 | 0.010 | 0.053 | 0.015 |
| +zz | 0.047 | 0.050 | 0.200 | 0.022 | 0.015 | 0.011 | 0.103 | 0.014 |
| −zz | −0.049 | −0.054 | −0.211 | −0.023 | −0.015 | −0.013 | 0.107 | 0.015 |
| +yz | 0.004 | −0.008 | 0.022 | 0.021 | 0.008 | 0.011 | 0.011 | 0.016 |
| −yz | −0.004 | 0.008 | −0.023 | −0.020 | −0.007 | −0.012 | 0.010 | 0.016 |
| +xz | 0.013 | 0.005 | 0.015 | 0.007 | 0.059 | 0.008 | 0.030 | 0.009 |
| −xz | −0.015 | −0.006 | −0.015 | −0.007 | −0.059 | −0.008 | 0.031 | 0.009 |
| +xy | −0.002 | −0.011 | 0.012 | 0.012 | 0.008 | 0.031 | 0.016 | 0.012 |
| −xy | 0.001 | 0.008 | −0.012 | −0.012 | −0.008 | −0.030 | 0.016 | 0.012 |

Each column of the stiffness is the difference between two such stresses over 0.012. So C₁₁ = (0.181 − (−0.193))/0.012 = 31.2 GPa. Making the matrix symmetric and giving it the relaxed structure's symmetry changes no entry by more than 0.1 GPa.

| C (GPa) | xx | yy | zz | yz | xz | xy |
| --- | --- | --- | --- | --- | --- | --- |
| xx | 31.2 | 6.3 | 8.0 | 0.7 | 2.4 | −0.3 |
| yy | 6.3 | 16.6 | 8.6 | −1.3 | 0.9 | −1.6 |
| zz | 8.0 | 8.6 | 34.3 | 3.7 | 2.5 | 2.0 |
| yz | 0.7 | −1.3 | 3.7 | 3.4 | 1.2 | 1.9 |
| xz | 2.4 | 0.9 | 2.5 | 1.2 | 9.9 | 1.3 |
| xy | −0.3 | −1.6 | 2.0 | 1.9 | 1.3 | 5.1 |

Its least eigenvalue is 1.9 GPa, so it resists every strain. Its inverse is the compliance S, and one over the sum of S's upper left nine entries is the static bulk modulus under even pressure, 12.3 GPa.

#### Grüneisen parameters

The force constants were calculated again in each of the twelve strained cells. A mode with eigenvector e and angular frequency ω then has γᵢ = −⟨e|∂D/∂εᵢ|e⟩/(2ω²) = −∂ln ω/∂εᵢ, where D is the dynamical matrix, and its volume parameter is the mean of γ along x, y and z. The optical modes at Γ are these. Modes within 0.005 THz share their mean. No separate long-range electric term is added to the phonons, so the splitting of longitudinal from transverse optical modes is missing at Γ and rough near it.

| Mode | THz | Mostly | γ xx | γ yy | γ zz | γ volume |
| --- | --- | --- | --- | --- | --- | --- |
| 4 | 0.82 | Br 88% | 1.01 | 1.42 | 2.74 | 1.72 |
| 5 | 0.88 | Br 82% | 0.30 | 1.12 | 2.15 | 1.19 |
| 6 | 1.07 | Br 92% | 2.81 | 1.28 | 4.09 | 2.72 |
| 7 | 1.12 | Br 80% | 3.25 | 0.75 | 2.04 | 2.01 |
| 8 | 1.30 | Br 91% | 0.22 | 1.38 | 3.16 | 1.59 |
| 9 | 1.44 | Br 84% | 1.28 | 1.53 | 2.11 | 1.64 |
| 10 | 1.64 | Br 82% | 2.38 | 1.45 | 1.80 | 1.88 |
| 11 | 1.71 | Br 94% | 2.31 | 1.85 | 1.51 | 1.89 |
| 12 | 1.76 | Br 90% | 1.75 | 1.33 | 1.73 | 1.60 |
| 13 | 1.77 | Br 92% | 1.75 | 1.33 | 1.73 | 1.60 |
| 14 | 1.88 | Br 95% | 1.20 | 1.51 | 2.47 | 1.73 |
| 15 | 1.88 | Br 82% | 1.20 | 1.51 | 2.47 | 1.73 |
| 16 | 1.95 | Br 95% | 2.62 | 1.15 | 1.12 | 1.63 |
| 17 | 2.04 | Br 94% | 2.12 | 0.67 | 1.39 | 1.39 |
| 18 | 2.09 | Br 92% | 1.84 | 1.13 | 1.73 | 1.57 |
| 19 | 2.18 | Br 88% | 0.48 | 0.61 | 1.64 | 0.91 |
| 20 | 2.28 | Br 94% | 1.13 | 0.41 | 1.28 | 0.94 |
| 21 | 2.32 | Br 95% | 2.41 | 0.68 | 1.24 | 1.44 |
| 22 | 2.38 | Br 86% | 1.32 | 0.23 | 0.49 | 0.68 |
| 23 | 2.48 | Br 88% | 0.99 | 0.45 | 0.57 | 0.67 |
| 24 | 2.52 | Br 96% | 0.72 | 0.86 | 0.21 | 0.60 |
| 25 | 2.69 | Br 97% | 1.57 | 0.62 | 0.13 | 0.77 |
| 26 | 2.87 | Br 86% | 1.21 | 0.79 | 0.85 | 0.95 |
| 27 | 2.88 | Br 88% | 0.75 | 0.75 | 0.49 | 0.66 |
| 28 | 2.97 | Br 90% | 1.63 | 0.97 | 0.12 | 0.91 |
| 29 | 3.09 | Br 82% | 1.14 | 0.58 | 0.52 | 0.75 |
| 30 | 3.16 | Br 80% | 0.73 | 0.44 | 1.04 | 0.74 |
| 31 | 3.25 | Br 94% | 0.87 | 0.43 | 0.57 | 0.62 |
| 32 | 3.29 | Br 91% | 1.91 | 1.19 | 0.64 | 1.25 |
| 33 | 3.32 | Br 97% | 1.05 | 0.78 | 0.43 | 0.75 |
| 34 | 3.42 | Br 67% | 0.57 | 0.55 | 0.57 | 0.56 |
| 35 | 3.45 | Br 95% | 0.85 | 0.75 | 0.99 | 0.86 |
| 36 | 3.53 | Br 79% | 0.29 | 0.52 | 0.62 | 0.47 |
| 37 | 3.57 | Br 99% | 1.31 | 0.63 | 0.74 | 0.89 |
| 38 | 4.20 | Li 81% | 6.85 | 0.58 | −0.33 | 2.37 |
| 39 | 4.28 | Li 82% | 6.56 | 0.39 | −0.32 | 2.21 |
| 40 | 4.31 | Br 88% | 1.14 | 0.61 | 1.10 | 0.95 |
| 41 | 4.38 | Br 92% | 1.29 | 0.38 | 1.00 | 0.89 |
| 42 | 5.41 | Br 43% | 2.52 | 0.69 | 1.43 | 1.55 |
| 43 | 5.48 | Li 83% | 1.60 | 1.06 | 3.35 | 2.00 |
| 44 | 5.57 | Li 71% | −1.18 | 2.60 | 3.50 | 1.64 |
| 45 | 5.67 | Br 99% | 0.30 | 0.20 | 0.48 | 0.33 |
| 46 | 5.84 | Br 42% | 2.93 | 0.40 | 1.05 | 1.46 |
| 47 | 5.85 | Li 82% | 0.28 | 2.12 | 3.32 | 1.91 |
| 48 | 6.08 | Br 94% | 0.28 | 0.25 | 0.56 | 0.36 |
| 49 | 6.15 | Br 94% | 0.13 | 0.41 | 0.80 | 0.45 |
| 50 | 6.45 | Li 72% | 1.28 | 0.55 | 2.86 | 1.56 |
| 51 | 6.88 | Li 41% | 0.88 | 0.54 | 1.36 | 0.93 |
| 52 | 6.92 | Li 87% | 4.37 | 0.80 | 0.55 | 1.91 |
| 53 | 7.17 | Li 36% | 0.83 | 0.24 | 0.91 | 0.66 |
| 54 | 7.62 | Li 53% | 1.29 | 0.69 | 0.80 | 0.93 |
| 55 | 7.67 | Li 72% | 1.12 | 0.61 | 1.97 | 1.23 |
| 56 | 8.38 | Li 42% | 0.92 | 0.35 | 0.90 | 0.72 |
| 57 | 8.47 | Li 48% | 0.55 | 0.47 | 1.05 | 0.69 |
| 58 | 8.58 | Fe 40% | 0.24 | 0.00 | 0.76 | 0.33 |
| 59 | 8.72 | Fe 44% | 0.33 | 0.11 | 0.74 | 0.39 |
| 60 | 9.46 | Fe 61% | 0.24 | 0.29 | 0.34 | 0.29 |
| 61 | 9.52 | Li 48% | 0.64 | 0.52 | 0.96 | 0.70 |
| 62 | 9.66 | Li 45% | 0.58 | 0.43 | 0.94 | 0.65 |
| 63 | 9.73 | Fe 63% | 0.23 | 0.17 | 0.33 | 0.24 |

Over the whole mesh, with the branches numbered by frequency at each wave vector:

| Branch | Range (THz) | Mean γ | Its standard deviation | Heat capacity at 300 K (k) | Mostly |
| --- | --- | --- | --- | --- | --- |
| 1 | 0.11 to 0.93 | 2.29 | 0.51 | 0.999 | Br 83% |
| 2 | 0.13 to 1.01 | 2.35 | 0.49 | 0.999 | Br 83% |
| 3 | 0.23 to 1.20 | 2.33 | 0.53 | 0.998 | Br 83% |
| 4 | 0.63 to 1.25 | 2.27 | 0.45 | 0.998 | Br 84% |
| 5 | 0.82 to 1.30 | 2.23 | 0.44 | 0.997 | Br 85% |
| 6 | 1.01 to 1.36 | 1.92 | 0.36 | 0.997 | Br 85% |
| 7 | 1.12 to 1.44 | 1.97 | 0.32 | 0.996 | Br 87% |
| 8 | 1.23 to 1.52 | 1.87 | 0.24 | 0.996 | Br 88% |
| 9 | 1.27 to 1.59 | 1.84 | 0.27 | 0.995 | Br 86% |
| 10 | 1.44 to 1.65 | 1.83 | 0.30 | 0.995 | Br 88% |
| 11 | 1.57 to 1.73 | 1.76 | 0.20 | 0.994 | Br 89% |
| 12 | 1.61 to 1.79 | 1.78 | 0.19 | 0.994 | Br 90% |
| 13 | 1.64 to 1.83 | 1.75 | 0.22 | 0.994 | Br 90% |
| 14 | 1.69 to 1.90 | 1.62 | 0.20 | 0.993 | Br 89% |
| 15 | 1.76 to 1.96 | 1.62 | 0.18 | 0.993 | Br 88% |
| 16 | 1.85 to 1.98 | 1.60 | 0.20 | 0.992 | Br 89% |
| 17 | 1.91 to 2.12 | 1.62 | 0.19 | 0.991 | Br 90% |
| 18 | 2.01 to 2.18 | 1.48 | 0.17 | 0.991 | Br 94% |
| 19 | 2.10 to 2.28 | 1.18 | 0.21 | 0.990 | Br 94% |
| 20 | 2.21 to 2.40 | 1.14 | 0.15 | 0.989 | Br 92% |
| 21 | 2.31 to 2.47 | 1.02 | 0.27 | 0.988 | Br 92% |
| 22 | 2.35 to 2.51 | 0.88 | 0.26 | 0.987 | Br 92% |
| 23 | 2.42 to 2.55 | 0.78 | 0.23 | 0.987 | Br 92% |
| 24 | 2.51 to 2.60 | 0.82 | 0.17 | 0.986 | Br 94% |
| 25 | 2.55 to 2.73 | 0.78 | 0.10 | 0.985 | Br 95% |
| 26 | 2.62 to 2.87 | 0.81 | 0.09 | 0.984 | Br 91% |
| 27 | 2.80 to 2.91 | 0.84 | 0.09 | 0.983 | Br 92% |
| 28 | 2.92 to 3.07 | 0.60 | 0.08 | 0.981 | Br 86% |
| 29 | 3.02 to 3.17 | 0.63 | 0.09 | 0.980 | Br 88% |
| 30 | 3.09 to 3.23 | 0.70 | 0.09 | 0.979 | Br 87% |
| 31 | 3.15 to 3.26 | 0.78 | 0.11 | 0.978 | Br 88% |
| 32 | 3.20 to 3.32 | 0.74 | 0.10 | 0.978 | Br 89% |
| 33 | 3.27 to 3.38 | 0.74 | 0.07 | 0.977 | Br 86% |
| 34 | 3.33 to 3.44 | 0.70 | 0.11 | 0.976 | Br 87% |
| 35 | 3.38 to 3.47 | 0.71 | 0.11 | 0.975 | Br 90% |
| 36 | 3.41 to 3.53 | 0.66 | 0.14 | 0.975 | Br 88% |
| 37 | 3.51 to 3.63 | 0.66 | 0.09 | 0.973 | Br 84% |
| 38 | 4.16 to 4.29 | 1.78 | 0.42 | 0.963 | Br 54% |
| 39 | 4.26 to 4.52 | 1.79 | 0.29 | 0.960 | Li 61% |
| 40 | 4.32 to 4.59 | 1.22 | 0.30 | 0.959 | Br 70% |
| 41 | 4.37 to 4.70 | 1.52 | 0.31 | 0.957 | Li 53% |
| 42 | 5.39 to 5.48 | 1.92 | 0.27 | 0.939 | Li 68% |
| 43 | 5.46 to 5.65 | 1.71 | 0.20 | 0.937 | Li 66% |
| 44 | 5.54 to 5.68 | 1.28 | 0.52 | 0.935 | Li 51% |
| 45 | 5.66 to 5.76 | 0.74 | 0.57 | 0.934 | Br 76% |
| 46 | 5.70 to 6.01 | 1.54 | 0.25 | 0.931 | Li 57% |
| 47 | 5.86 to 6.06 | 0.76 | 0.38 | 0.927 | Br 71% |
| 48 | 6.00 to 6.10 | 0.50 | 0.24 | 0.925 | Br 88% |
| 49 | 6.06 to 6.30 | 1.00 | 0.49 | 0.923 | Br 59% |
| 50 | 6.28 to 6.60 | 1.26 | 0.18 | 0.917 | Li 54% |
| 51 | 6.46 to 6.94 | 1.42 | 0.22 | 0.911 | Li 67% |
| 52 | 6.60 to 7.19 | 1.04 | 0.25 | 0.904 | Li 53% |
| 53 | 7.13 to 7.67 | 1.16 | 0.24 | 0.892 | Li 64% |
| 54 | 7.50 to 7.95 | 0.99 | 0.14 | 0.882 | Li 60% |
| 55 | 7.64 to 8.12 | 0.89 | 0.18 | 0.878 | Li 54% |
| 56 | 8.13 to 8.39 | 0.58 | 0.12 | 0.867 | Fe 36% |
| 57 | 8.29 to 8.63 | 0.53 | 0.15 | 0.861 | Li 38% |
| 58 | 8.51 to 9.05 | 0.65 | 0.19 | 0.853 | Li 40% |
| 59 | 8.70 to 9.29 | 0.64 | 0.18 | 0.845 | Li 47% |
| 60 | 9.21 to 9.54 | 0.38 | 0.11 | 0.831 | Fe 53% |
| 61 | 9.45 to 9.63 | 0.55 | 0.11 | 0.827 | Fe 43% |
| 62 | 9.60 to 9.81 | 0.40 | 0.11 | 0.822 | Fe 54% |
| 63 | 9.69 to 9.91 | 0.45 | 0.10 | 0.818 | Fe 50% |

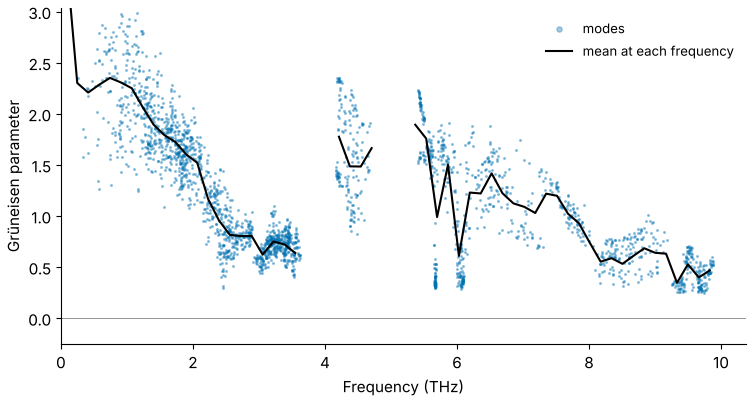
The volume Grüneisen parameters of 2,500 modes of S327 picked at random from the mesh, of which 7 lie outside the plot. A positive one softens as the crystal swells. Modes with a negative one hold 0.0% of the heat capacity at 300 K.

#### Expansion to first order

Warming at a fixed cell builds up a thermal pressure, positive in compression, whose slope with temperature is Σ c·γᵢ/V over the modes, where c is a mode's heat capacity. Letting the cell yield turns that into α = S·Σ c·γ/V. At 300 K, Cv = 2.8553 k per atom and V = 27.316 Å³ per atom, so Cv/V = 1.4432 MPa/K.

| Direction | γ, weighted by heat capacity | Thermal pressure's slope (MPa/K) | α (10⁻⁶/K) |
| --- | --- | --- | --- |
| xx | 1.404 | 2.027 | 48.02 |
| yy | 0.974 | 1.405 | 43.94 |
| zz | 1.294 | 1.867 | 37.83 |
| yz | −0.037 | −0.054 | −66.10 |
| xz | 0.146 | 0.211 | 0.76 |
| xy | 0.001 | 0.001 | 27.05 |

The first three add up to a volume coefficient of 129.8×10⁻⁶/K, and the shears are engineering strains. The tensor's principal values are 5.5, 46.8, 77.4×10⁻⁶/K. Zero-point motion alone swells the static cell by 1.03% in volume. The heat capacity at constant pressure adds T·V·α·C·α, which is 0.1386 k per atom at 300 K.

| T (K) | γ = αBV/Cv | α along a (10⁻⁶/K) | along b | along c | α volume | Volume over the static one (%) | Cp (J/(K mol of atoms)) |
| --- | --- | --- | --- | --- | --- | --- | --- |
| 30 | 1.631 | 12.59 | 17.35 | 23.68 | 51.11 | 1.098 | 6.382 |
| 40 | 1.483 | 18.24 | 22.01 | 29.67 | 65.24 | 1.157 | 8.971 |
| 50 | 1.395 | 23.05 | 25.29 | 34.73 | 76.08 | 1.228 | 11.138 |
| 75 | 1.278 | 31.71 | 30.19 | 43.99 | 94.97 | 1.443 | 15.245 |
| 100 | 1.217 | 36.96 | 32.81 | 49.38 | 106.74 | 1.697 | 18.069 |
| 125 | 1.181 | 40.22 | 34.37 | 52.48 | 114.28 | 1.974 | 20.027 |
| 150 | 1.158 | 42.32 | 35.37 | 54.35 | 119.25 | 2.266 | 21.407 |
| 200 | 1.131 | 44.72 | 36.50 | 56.33 | 125.02 | 2.878 | 23.154 |
| 250 | 1.118 | 45.96 | 37.09 | 57.28 | 128.05 | 3.512 | 24.194 |
| 300 | 1.110 | 46.67 | 37.42 | 57.81 | 129.79 | 4.157 | 24.892 |
| 350 | 1.106 | 47.11 | 37.63 | 58.13 | 130.89 | 4.809 | 25.411 |
| 400 | 1.102 | 47.40 | 37.77 | 58.33 | 131.62 | 5.465 | 25.827 |

Under 30 K the mesh is too coarse for the few modes that count. By 450 K the strain from warming has passed 1.7% in the mean or 3% in one direction, and a theory of first order gives no value.

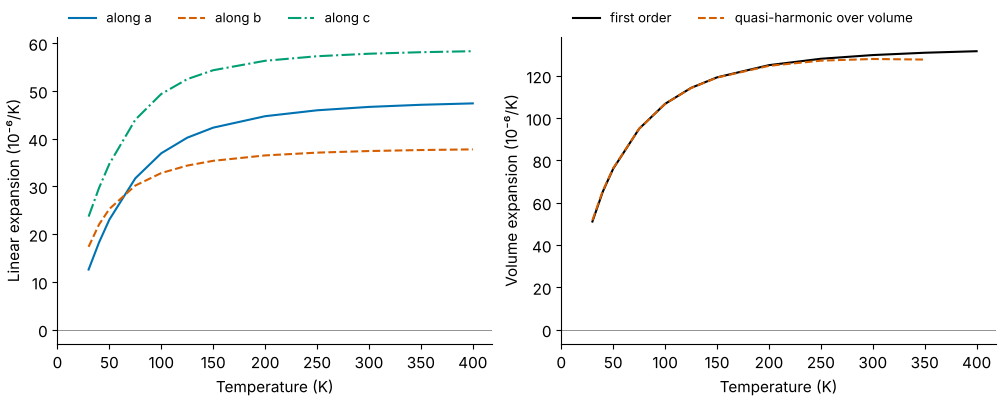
The coefficients of thermal expansion of S327, along the conventional cell's axes to first order (left) and of its volume (right). The first-order curves end before the strain from warming passes 1.7% in the mean or 3% in one direction. The quasi-harmonic curve ends where its least free energy leaves the volumes in the fit, or at 1,000 K.

#### The quasi-harmonic approximation over volume

At each of these volumes the cell's shape and the atoms were relaxed in the static potential, and the phonons were calculated again. Energies are in meV per atom, the static one being measured from the static minimum.

| Change (%) | Volume (Å³/atom) | Static energy | Static pressure (GPa) | Lowest mode (THz) | Mean (THz) | Phonons' free energy at 0 K | 300 K | 600 K | 900 K | In the fit |
| --- | --- | --- | --- | --- | --- | --- | --- | --- | --- | --- |
| −3.5 | 26.360 | 1.44 | 0.511 | 0.12 | 4.278 | 26.54 | −44.26 | −199.16 | −393.96 | yes |
| −2.0 | 26.770 | 0.45 | 0.272 | 0.11 | 4.220 | 26.18 | −45.65 | −201.87 | −398.00 | yes |
| −1.0 | 27.043 | 0.11 | 0.130 | 0.11 | 4.183 | 25.95 | −46.56 | −203.63 | −400.63 | yes |
| 0.0 | 27.316 | 0.00 | 0.000 | 0.11 | 4.147 | 25.72 | −47.46 | −205.39 | −403.26 | yes |
| 1.0 | 27.589 | 0.10 | −0.118 | 0.10 | 4.112 | 25.51 | −48.33 | −207.09 | −405.80 | yes |
| 2.0 | 27.863 | 0.39 | −0.224 | 0.10 | 4.080 | 25.31 | −49.13 | −208.66 | −408.13 | yes |
| 3.5 | 28.272 | 1.15 | −0.364 | 0.09 | 4.038 | 25.05 | −50.26 | −210.85 | −411.41 | yes |
| 5.0 | 28.682 | 2.24 | −0.482 | 0.06 | 4.000 | 24.81 | −51.34 | −212.97 | −414.57 | yes |
| 7.0 | 29.228 | 4.10 | −0.606 | 0.07i | 3.955 | 24.53 | −52.66 | −215.56 | −418.42 | no |
| 9.5 | 29.911 | 6.93 | −0.713 | 0.11i | 3.912 | 24.27 | −54.07 | −218.32 | −422.55 | no |

Modes that are imaginary or under 0.1 THz are left out of the sums, and take their entropy with them. So the fit uses the longest run of volumes round the static one in which a real lowest mode keeps a third of its frequency, the share that is left out changes by under 0.05%, the cell relaxed, and the results lie on smooth curves.

The static energy is fitted by a third-order Birch–Murnaghan curve, which gives the calculated pressures within 0.01 GPa, and the phonons' free energy by a parabola, which misses it at 300 K by at most 0.029 meV per atom. Their sum F is least at the equilibrium volume. There B = V·∂²F/∂V², α = (∂s/∂V)/B with s the entropy, and Cp = Cv + T·V·B·α².

| T (K) | Volume (Å³/atom) | B (GPa) | α volume (10⁻⁶/K) | The same to first order | Cp (J/(K mol of atoms)) |
| --- | --- | --- | --- | --- | --- |
| 0 | 27.5902 | 12.0 | 0.0 | 0.0 | 0.000 |
| 50 | 27.6448 | 11.8 | 76.3 | 76.1 | 11.244 |
| 75 | 27.7046 | 11.7 | 95.0 | 95.0 | 15.345 |
| 100 | 27.7748 | 11.5 | 106.7 | 106.7 | 18.149 |
| 125 | 27.8514 | 11.4 | 114.2 | 114.3 | 20.078 |
| 150 | 27.9333 | 11.2 | 119.2 | 119.3 | 21.425 |
| 200 | 28.1045 | 10.9 | 124.7 | 125.0 | 23.099 |
| 250 | 28.2821 | 10.6 | 127.1 | 128.0 | 24.059 |
| 300 | 28.4633 | 10.4 | 127.9 | 129.8 | 24.670 |
| 350 | 28.6461 | 10.1 | 127.7 | 130.9 | 25.090 |

By 400 K the least free energy has left the volumes in the fit, and no value is given.

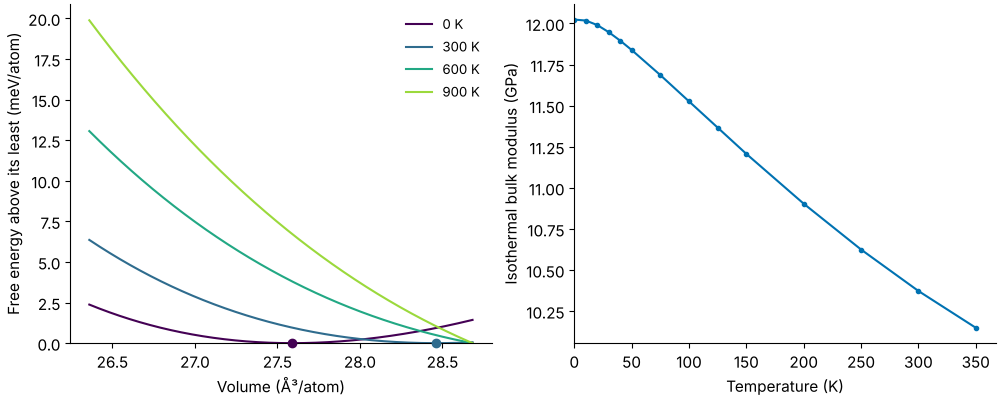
The fitted quasi-harmonic free energy of S327 against volume, each curve measured from its own lowest value, with a dot on each minimum that lies inside the range (left). The bulk modulus is the curvature at the minimum (right).

#### Error bars

The first-order calculation was repeated with a supercell of 84 atoms, a mesh of 8×8×4 and strains of ±1.0%. Its lowest mode is 0.23i THz. At 300 K the two runs give the following.

| Run | α along a (10⁻⁶/K) | along b | along c | α volume | γ = αBV/Cv | Static B (GPa) | Cp (J/(K mol of atoms)) | Entropy (J/(K mol of atoms)) |
| --- | --- | --- | --- | --- | --- | --- | --- | --- |
| Main | 46.67 | 37.42 | 57.81 | 129.79 | 1.11 | 12.35 | 24.89 | 41.47 |
| Repeated | 46.78 | 41.14 | 56.33 | 132.97 | 1.14 | 12.38 | 24.91 | 41.50 |

The fit over volume was repeated without an outer volume.

| Fit | B (GPa) | α volume (10⁻⁶/K) |
| --- | --- | --- |
| All volumes | 10.37 | 127.94 |
| Without the smallest | 10.69 | 122.70 |

The potential was tested against r²SCAN+rVV10 (with parallel spins, and no U) in a cell of 21 atoms of S327, at rest and with every atom moved at random by about 0.06 Å along each axis, one way and then the opposite way. The part of the forces that changes sign is harmonic, and the part that keeps its sign is anharmonic.

| Part | DFT's rms force (eV/Å) | The potential's over DFT's, by least squares | Rms miss |
| --- | --- | --- | --- |
| Harmonic | 0.4887 | 1.02 | 4% |
| Anharmonic | 0.1183 | 1.01 | 4% |

Scaling each set of constants to match DFT gives a further row. The expansion goes as the cubic constants over the square of the harmonic ones, γ as their plain ratio, B as the harmonic ones, and the entropy as −1.5R times their logarithm.

| Value | Source | Arithmetic | Change |
| --- | --- | --- | --- |
| Volume expansion, first order (10⁻⁶/K) | supercell, mesh and strain | 132.97 − 129.79 | 3.18 |
| Volume expansion, first order (10⁻⁶/K) | the two theories | 127.94 − 129.79 | −1.85 |
| Volume expansion, first order (10⁻⁶/K) | the potential against DFT | 129.79 × (1.02²/1.01 − 1) | 3.91 |
| Volume expansion, quasi-harmonic over volume (10⁻⁶/K) | the two theories | 129.79 − 127.94 | 1.85 |
| Volume expansion, quasi-harmonic over volume (10⁻⁶/K) | the fit's range | 122.70 − 127.94 | −5.24 |
| Volume expansion, quasi-harmonic over volume (10⁻⁶/K) | the potential against DFT | 127.94 × (1.02²/1.01 − 1) | 3.85 |
| Grüneisen parameter, αBV/Cv | supercell, mesh and strain | 1.14 − 1.11 | 0.03 |
| Grüneisen parameter, αBV/Cv | the two theories | −1.85 × 0.0086, which is BV/Cv in 10⁶ K | −0.02 |
| Grüneisen parameter, αBV/Cv | the potential against DFT | 1.11 × (1.02/1.01 − 1) | 0.01 |
| Cp (J/(K mol of atoms)) | supercell, mesh and strain | 24.91 − 24.89 | 0.02 |
| Cp (J/(K mol of atoms)) | the expansion's bar | 2 × 5.37/129.79 × 1.15, which is Cp − Cv | 0.10 |
| Vibrational entropy (J/(K mol of atoms)) | supercell, mesh and strain | 41.50 − 41.47 | 0.03 |
| Vibrational entropy (J/(K mol of atoms)) | the potential against DFT | 1.5R × ln 1.02 | 0.25 |
| Static bulk modulus (GPa) | supercell, mesh and strain | 12.38 − 12.35 | 0.03 |
| Static bulk modulus (GPa) | the potential against DFT | 12.35 × (1/1.02 − 1) | −0.24 |
| Bulk modulus, quasi-harmonic over volume (GPa) | the fit's range | 10.69 − 10.37 | 0.32 |
| Bulk modulus, quasi-harmonic over volume (GPa) | the potential against DFT | 10.37 × (1/1.02 − 1) | −0.20 |

A value's bar is the root of the sum of the squares of its changes, and at least one in the last place that is printed.

### The polymorph's values

| At 300 K | Value | Error bar | The bar covers |
| --- | --- | --- | --- |
| Volume expansion, first order (10⁻⁶/K) | 129.8 | ±5.4 | supercell, mesh and strain; the two theories; the potential against DFT |
| Volume expansion, quasi-harmonic over volume (10⁻⁶/K) | 127.9 | ±6.8 | the two theories; the fit's range; the potential against DFT |
| Grüneisen parameter, αBV/Cv | 1.11 | ±0.04 | supercell, mesh and strain; the two theories; the potential against DFT |
| Cp (J/(K mol of atoms)) | 24.89 | ±0.10 | supercell, mesh and strain; the expansion's bar |
| Vibrational entropy (J/(K mol of atoms)) | 41.47 | ±0.25 | supercell, mesh and strain; the potential against DFT |
| Static bulk modulus (GPa) | 12.3 | ±0.2 | supercell, mesh and strain; the potential against DFT |
| Bulk modulus, quasi-harmonic over volume (GPa) | 10.4 | ±0.4 | the fit's range; the potential against DFT |
| Cp (J/(g K)) | 0.380 | ±0.002 | supercell, mesh and strain; the expansion's bar |
| Debye temperature of the hot limit, from the mean square frequency (K) | 305 | not calculated | nothing |

The linear expansion of S327 at 300 K, to first order and in 10⁻⁶/K, is:

| Run | Along a | Along b | Along c | Least principal value | Middle | Greatest |
| --- | --- | --- | --- | --- | --- | --- |
| Main | 46.7 | 37.4 | 57.8 | 5.5 | 46.8 | 77.4 |
| Repeated with other settings | 46.8 | 41.1 | 56.3 | 7.7 | 44.9 | 80.4 |

As a test, six supercells were drawn from the harmonic phonons' own distribution of displacements, with zero-point motion. This is the rms force that the harmonic constants miss in them, as a share of the whole, at the first of 100, 300 and 600 K where it passes 40%. A large share need not shift an element's mean frequency much.

| T (K) | All atoms of S327 | Li | Fe | Br | Sn |
| --- | --- | --- | --- | --- | --- |
| 300 | 37% | 60% | 27% | 36% | 26% |
| 600 | 53% | 78% | 36% | 52% | 35% |

No bar covers anharmonicity beyond the quasi-harmonic level or the functional's error. The test against DFT enters only as overall ratios of the forces in a fixed cell, and strains nothing, so the potential's error can be far over these bars, most of all in the bulk modulus. For these phonons DFT's structure of S327 was relaxed afresh in the learned potential, which changed it by −3.7% in volume and up to 0.55 Å in an atom's place. The phonons are those of the result, which can differ from the search's structure too. In the learned potential S327 doesn't keep DFT's structure (P-1). Relaxed and then shaken, it falls by a further 3.2 meV per atom to a distorted one (P-1), and its phonons are those of that structure. The potential has no spins, so magnetic order, its heat capacity and its coupling to the lattice are left out. In S327 53% of the rms force at 600 K isn't harmonic, so its values at that temperature and above are rough. For Li in S327 60% of the rms force isn't harmonic at 300 K, so that element's motion is rough from there. No separate long-range electric term is added to the phonons, so the splitting of longitudinal from transverse optical modes is missing at Γ and rough near it. Values above room temperature assume that the phase survives.

Relaxed in the learned potential, S327 has the same structure as S212, with no atom over 0.01 Å from its counterpart. So these values are that one structure's, and can't tell those polymorphs apart.

## Thermal conductivity of the lattice of polymorph S327

The phonons here are calculated in the learned interatomic potential that was used for the structure search.

Phonons carry heat in two ways. Each mode travels as a particle until it is scattered, which gives κ = Σ c·v·v·τ/V from its heat capacity c, group velocity v and lifetime τ. Where branches lie closer together than their widths, heat also passes between them like a wave. That second part, the coherence, comes from the terms of the Green–Kubo formula that join two different branches at one wave vector, each weighted by a Lorentzian of their difference in frequency with the sum of their widths. It is negligible in simple crystals, but its share grows with temperature, and it can dominate in large or soft cells. Both need the modes' widths, and so the cubic part of the energy.

### Polymorph S327

The structure (21 atoms in the primitive cell) is at rest in the potential, and its harmonic constants come from a supercell of 231 atoms.

#### How anharmonic it is

Six supercells were drawn at each temperature from the harmonic phonons' own distribution of displacements, with zero-point motion and without modes under 0.3 THz. The measure is the rms of the force that the harmonic constants miss, over the rms of the whole force. Perturbation theory is taken here to be rough where that passes 0.4.

| T (K) | All atoms | Li | Fe | Br | Sn |
| --- | --- | --- | --- | --- | --- |
| 100 | 0.196 | 0.322 | 0.158 | 0.203 | 0.153 |
| 300 | 0.365 | 0.598 | 0.275 | 0.360 | 0.263 |
| 600 | 0.530 | 0.782 | 0.360 | 0.515 | 0.351 |

#### Third-order force constants

Each atom of the primitive cell was moved by ±0.03 Å along each axis, together with each atom within 6.86 Å of it, in a supercell of 126 atoms. That took 39,204 supercells. From the force F on a third atom, Φ = −[F(+,+) − F(+,−) − F(−,+) + F(−,−)]/(4h²), where h is the step. The constants were kept for the 28,935 ordered sets of three atoms, the first in the primitive cell, that all lie within that range of one another. They should not depend on the order of the three, and averaging over the orders changed them by 0.85%. They should also sum to zero over any one atom, since moving the whole crystal costs nothing. The cut-off breaks that rule slightly, and restoring it changed them by 0.48%.

#### Widths

A mode decays into two others, or merges with one, at a rate given by the golden rule, and its width is that rate over 2π. The sum runs over a mesh of 288 wave vectors, of which 146 are distinct, with tetrahedra for the conservation of energy. Natural isotopes add a width that doesn't depend on temperature. Widths here are full widths in THz, and a lifetime is τ = 1/(2π × width). These are the optical modes at Γ. The rule fails for a mode that is wider than its frequency, and overstates the isotopes' width in a flat branch. No separate long-range electric term is added to the phonons, so the splitting of longitudinal from transverse optical modes is missing at Γ and rough near it.

| Mode | THz | Width at 100 K | 300 K | 600 K | From isotopes | Lifetime at 300 K (ps) |
| --- | --- | --- | --- | --- | --- | --- |
| 4 | 0.82 | 0.0136 | 0.0503 | 0.1033 | 0.0000 | 3.16 |
| 5 | 0.88 | 0.0088 | 0.0333 | 0.0683 | 0.0000 | 4.78 |
| 6 | 1.07 | 0.0221 | 0.0853 | 0.1754 | 0.0001 | 1.87 |
| 7 | 1.12 | 0.0281 | 0.1228 | 0.2562 | 0.0001 | 1.29 |
| 8 | 1.30 | 0.0187 | 0.0690 | 0.1412 | 0.0004 | 2.29 |
| 9 | 1.44 | 0.0226 | 0.0807 | 0.1645 | 0.0003 | 1.96 |
| 10 | 1.64 | 0.0197 | 0.0693 | 0.1413 | 0.0002 | 2.29 |
| 11 | 1.71 | 0.0348 | 0.1372 | 0.2839 | 0.0004 | 1.16 |
| 12 | 1.76 | 0.0212 | 0.0793 | 0.1627 | 0.0003 | 2.00 |
| 13 | 1.77 | 0.0114 | 0.0418 | 0.0855 | 0.0004 | 3.77 |
| 14 | 1.88 | 0.0416 | 0.1466 | 0.2985 | 0.0003 | 1.08 |
| 15 | 1.88 | 0.0274 | 0.1097 | 0.2271 | 0.0004 | 1.45 |
| 16 | 1.95 | 0.0347 | 0.1545 | 0.3235 | 0.0005 | 1.03 |
| 17 | 2.04 | 0.0310 | 0.1094 | 0.2231 | 0.0002 | 1.45 |
| 18 | 2.09 | 0.0373 | 0.1516 | 0.3146 | 0.0006 | 1.05 |
| 19 | 2.18 | 0.0252 | 0.0947 | 0.1947 | 0.0008 | 1.67 |
| 20 | 2.28 | 0.0313 | 0.1363 | 0.2845 | 0.0003 | 1.17 |
| 21 | 2.32 | 0.0497 | 0.1832 | 0.3755 | 0.0009 | 0.865 |
| 22 | 2.38 | 0.0263 | 0.0996 | 0.2049 | 0.0006 | 1.59 |
| 23 | 2.48 | 0.0183 | 0.0626 | 0.1273 | 0.0009 | 2.50 |
| 24 | 2.52 | 0.0294 | 0.1042 | 0.2126 | 0.0011 | 1.51 |
| 25 | 2.69 | 0.0305 | 0.1088 | 0.2226 | 0.0016 | 1.44 |
| 26 | 2.87 | 0.0843 | 0.2772 | 0.5600 | 0.0005 | 0.573 |
| 27 | 2.88 | 0.0309 | 0.1003 | 0.2026 | 0.0014 | 1.57 |
| 28 | 2.97 | 0.1033 | 0.3381 | 0.6823 | 0.0007 | 0.470 |
| 29 | 3.09 | 0.0617 | 0.2073 | 0.4200 | 0.0019 | 0.761 |
| 30 | 3.16 | 0.0434 | 0.1503 | 0.3062 | 0.0020 | 1.04 |
| 31 | 3.25 | 0.0270 | 0.0886 | 0.1792 | 0.0021 | 1.75 |
| 32 | 3.29 | 0.1045 | 0.3290 | 0.6620 | 0.0028 | 0.480 |
| 33 | 3.32 | 0.0593 | 0.1926 | 0.3889 | 0.0023 | 0.817 |
| 34 | 3.42 | 0.0558 | 0.1954 | 0.3974 | 0.0102 | 0.774 |
| 35 | 3.45 | 0.0758 | 0.2406 | 0.4849 | 0.0053 | 0.647 |
| 36 | 3.53 | 0.0578 | 0.1990 | 0.4050 | 0.0025 | 0.790 |
| 37 | 3.57 | 0.0374 | 0.1217 | 0.2463 | 0.0056 | 1.25 |
| 38 | 4.20 | 0.3775 | 1.1433 | 2.2929 | 0.0880 | 0.129 |
| 39 | 4.28 | 0.3877 | 1.1839 | 2.3768 | 0.0306 | 0.131 |
| 40 | 4.31 | 0.1426 | 0.4796 | 0.9713 | 0.0037 | 0.329 |
| 41 | 4.38 | 0.0855 | 0.2899 | 0.5877 | 0.0062 | 0.537 |
| 42 | 5.41 | 0.3902 | 1.2716 | 2.5688 | 0.0560 | 0.120 |
| 43 | 5.48 | 0.5717 | 1.9106 | 3.8704 | 0.1993 | 0.0754 |
| 44 | 5.57 | 0.3319 | 1.0433 | 2.0996 | 0.1059 | 0.138 |
| 45 | 5.67 | 0.0230 | 0.0664 | 0.1324 | 0.0556 | 1.30 |
| 46 | 5.84 | 0.2801 | 0.9332 | 1.8897 | 0.0192 | 0.167 |
| 47 | 5.85 | 0.6502 | 1.9536 | 3.9130 | 0.0306 | 0.0802 |
| 48 | 6.08 | 0.0723 | 0.2267 | 0.4567 | 0.0245 | 0.634 |
| 49 | 6.15 | 0.0810 | 0.2526 | 0.5084 | 0.0045 | 0.619 |
| 50 | 6.45 | 0.5738 | 1.7510 | 3.5145 | 0.0292 | 0.0894 |
| 51 | 6.88 | 0.6360 | 1.7833 | 3.5443 | 0.0033 | 0.0891 |
| 52 | 6.92 | 1.1014 | 3.1117 | 6.1883 | 0.0044 | 0.0511 |
| 53 | 7.17 | 0.3669 | 1.0484 | 2.0883 | 0.0050 | 0.151 |
| 54 | 7.62 | 0.5499 | 1.5802 | 3.1509 | 0.0206 | 0.0994 |
| 55 | 7.67 | 0.8784 | 2.5508 | 5.0935 | 0.0246 | 0.0618 |
| 56 | 8.38 | 0.3558 | 0.9902 | 1.9661 | 0.0227 | 0.157 |
| 57 | 8.47 | 0.4736 | 1.2730 | 2.5174 | 0.0274 | 0.122 |
| 58 | 8.58 | 0.4268 | 1.0771 | 2.1125 | 0.0067 | 0.147 |
| 59 | 8.72 | 0.2285 | 0.5830 | 1.1448 | 0.0096 | 0.269 |
| 60 | 9.46 | 0.1227 | 0.3111 | 0.6100 | 0.0174 | 0.484 |
| 61 | 9.52 | 0.4408 | 1.1170 | 2.1894 | 0.1849 | 0.122 |
| 62 | 9.66 | 0.4461 | 1.1227 | 2.1988 | 0.0951 | 0.131 |
| 63 | 9.73 | 0.0913 | 0.2246 | 0.4387 | 0.0100 | 0.678 |

Over the whole mesh at 300 K, with the branches numbered by frequency and the means weighted by heat capacity:

| Branch | Mean THz | Heat capacity (kJ/(m³ K)) | Mean speed (km/s) | Mean width (THz) | Particle conductivity (mW/(m K)) |
| --- | --- | --- | --- | --- | --- |
| 1 | 0.66 | 24.0 | 0.941 | 0.0232 | 97.9 |
| 2 | 0.77 | 24.0 | 0.930 | 0.0280 | 87.5 |
| 3 | 0.92 | 23.9 | 0.935 | 0.0412 | 69.2 |
| 4 | 1.03 | 24.0 | 0.791 | 0.0520 | 27.7 |
| 5 | 1.14 | 24.0 | 0.678 | 0.0616 | 14.3 |
| 6 | 1.24 | 24.0 | 0.547 | 0.0704 | 7.0 |
| 7 | 1.32 | 24.0 | 0.460 | 0.0832 | 4.2 |
| 8 | 1.39 | 24.0 | 0.421 | 0.0867 | 3.5 |
| 9 | 1.47 | 24.0 | 0.393 | 0.0772 | 3.3 |
| 10 | 1.55 | 23.9 | 0.435 | 0.0763 | 4.1 |
| 11 | 1.63 | 23.9 | 0.370 | 0.0916 | 2.6 |
| 12 | 1.68 | 23.9 | 0.395 | 0.0954 | 2.9 |
| 13 | 1.74 | 23.9 | 0.376 | 0.0904 | 2.5 |
| 14 | 1.80 | 23.9 | 0.343 | 0.0950 | 2.1 |
| 15 | 1.86 | 23.9 | 0.360 | 0.1041 | 2.1 |
| 16 | 1.92 | 23.9 | 0.266 | 0.1065 | 1.2 |
| 17 | 2.00 | 23.9 | 0.327 | 0.1218 | 1.4 |
| 18 | 2.09 | 23.8 | 0.338 | 0.1222 | 1.5 |
| 19 | 2.20 | 23.8 | 0.277 | 0.1164 | 1.1 |
| 20 | 2.30 | 23.8 | 0.269 | 0.1050 | 1.1 |
| 21 | 2.39 | 23.8 | 0.311 | 0.1125 | 1.3 |
| 22 | 2.44 | 23.8 | 0.276 | 0.1150 | 1.0 |
| 23 | 2.49 | 23.8 | 0.262 | 0.1097 | 0.9 |
| 24 | 2.56 | 23.7 | 0.189 | 0.1139 | 0.5 |
| 25 | 2.64 | 23.7 | 0.259 | 0.1091 | 1.0 |
| 26 | 2.73 | 23.7 | 0.343 | 0.1509 | 1.1 |
| 27 | 2.86 | 23.7 | 0.160 | 0.1107 | 0.4 |
| 28 | 3.00 | 23.6 | 0.240 | 0.3028 | 0.3 |
| 29 | 3.09 | 23.6 | 0.237 | 0.1863 | 0.6 |
| 30 | 3.15 | 23.6 | 0.267 | 0.1552 | 0.8 |
| 31 | 3.20 | 23.5 | 0.265 | 0.2103 | 0.6 |
| 32 | 3.27 | 23.5 | 0.204 | 0.1851 | 0.4 |
| 33 | 3.32 | 23.5 | 0.236 | 0.1945 | 0.5 |
| 34 | 3.40 | 23.5 | 0.168 | 0.1866 | 0.2 |
| 35 | 3.43 | 23.5 | 0.130 | 0.1905 | 0.1 |
| 36 | 3.47 | 23.5 | 0.170 | 0.1892 | 0.2 |
| 37 | 3.57 | 23.4 | 0.142 | 0.1843 | 0.2 |
| 38 | 4.21 | 23.2 | 0.203 | 0.9228 | 0.1 |
| 39 | 4.37 | 23.1 | 0.375 | 1.1356 | 0.2 |
| 40 | 4.46 | 23.1 | 0.343 | 0.7146 | 0.3 |
| 41 | 4.54 | 23.0 | 0.439 | 1.0223 | 0.3 |
| 42 | 5.43 | 22.6 | 0.148 | 1.9019 | 0.0 |
| 43 | 5.53 | 22.6 | 0.261 | 1.4777 | 0.1 |
| 44 | 5.63 | 22.5 | 0.294 | 1.0172 | 0.1 |
| 45 | 5.68 | 22.5 | 0.148 | 0.5022 | 0.1 |
| 46 | 5.83 | 22.4 | 0.545 | 1.3498 | 0.3 |
| 47 | 5.99 | 22.3 | 0.333 | 0.5804 | 0.3 |
| 48 | 6.07 | 22.3 | 0.157 | 0.3966 | 0.1 |
| 49 | 6.14 | 22.2 | 0.461 | 0.8862 | 0.3 |
| 50 | 6.41 | 22.1 | 0.689 | 1.3998 | 0.5 |
| 51 | 6.63 | 21.9 | 0.806 | 1.9850 | 0.5 |
| 52 | 6.89 | 21.8 | 0.898 | 1.7366 | 0.7 |
| 53 | 7.37 | 21.5 | 0.752 | 2.6974 | 0.3 |
| 54 | 7.72 | 21.2 | 0.666 | 2.1680 | 0.3 |
| 55 | 7.88 | 21.1 | 0.630 | 1.9055 | 0.3 |
| 56 | 8.24 | 20.9 | 0.486 | 1.0670 | 0.3 |
| 57 | 8.44 | 20.7 | 0.599 | 1.0984 | 0.4 |
| 58 | 8.70 | 20.5 | 0.786 | 1.1068 | 0.7 |
| 59 | 8.97 | 20.3 | 0.799 | 1.1621 | 0.7 |
| 60 | 9.39 | 20.0 | 0.423 | 0.5454 | 0.5 |
| 61 | 9.53 | 19.9 | 0.315 | 1.0180 | 0.2 |
| 62 | 9.67 | 19.8 | 0.279 | 0.5833 | 0.2 |
| 63 | 9.80 | 19.7 | 0.312 | 0.7870 | 0.2 |

The heat capacity comes to 1.44 MJ/(m³ K), and the last column to 0.355 W/(m K). The mean mode moves at 0.41 km/s and has a width of 0.54 THz, against a mean spacing between branches of 9.91/63 = 0.16 THz. Weighted by the particle conductivity, the median speed is 1.27 km/s, the median lifetime 8.7 ps and the median mean free path 11 nm.

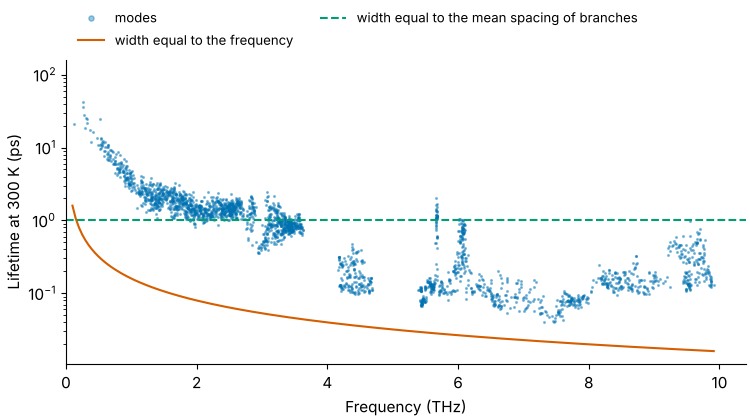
The lifetimes at 300 K of 2,500 modes of S327, picked at random from the mesh's distinct wave vectors. Modes below the dashed line overlap their neighbours, as do some above it where branches crowd. Below the solid line a mode would hardly oscillate, and none of those drawn lies there.

#### The conductivity

Conductivities are in W/(m K). x, y and z are the Cartesian axes in which the conventional cell's unit vectors are a = (0.999, −0.051, 0.009), b = (−0.384, 0.923, −0.040), c = (−0.062, −0.301, 0.952).

| T (K) | xx | yy | zz | yz | xz | xy | Mean as particles | Mean between branches | Mean in total | Width ÷ frequency, capped at 100%, mean by heat capacity |
| --- | --- | --- | --- | --- | --- | --- | --- | --- | --- | --- |
| 50 | 4.383 | 1.954 | 3.127 | 0.443 | 0.346 | −0.037 | 3.117 | 0.038 | 3.155 | 0.8% |
| 100 | 1.804 | 0.834 | 1.326 | 0.189 | 0.142 | −0.015 | 1.222 | 0.099 | 1.321 | 2.7% |
| 150 | 1.201 | 0.558 | 0.909 | 0.134 | 0.093 | −0.009 | 0.752 | 0.137 | 0.889 | 4.7% |
| 200 | 0.943 | 0.441 | 0.734 | 0.112 | 0.072 | −0.006 | 0.546 | 0.160 | 0.706 | 6.5% |
| 300 | 0.708 | 0.337 | 0.576 | 0.091 | 0.052 | −0.004 | 0.355 | 0.185 | 0.540 | 10.2% |
| 400 | 0.597 | 0.293 | 0.501 | 0.080 | 0.042 | −0.003 | 0.264 | 0.200 | 0.463 | 13.7% |
| 500 | 0.532 | 0.269 | 0.456 | 0.073 | 0.036 | −0.003 | 0.210 | 0.209 | 0.419 | 17.3% |
| 600 | 0.490 | 0.256 | 0.427 | 0.068 | 0.031 | −0.003 | 0.175 | 0.216 | 0.391 | 20.8% |
| 750 | 0.448 | 0.246 | 0.398 | 0.063 | 0.026 | −0.003 | 0.140 | 0.224 | 0.364 | 25.9% |
| 900 | 0.421 | 0.241 | 0.378 | 0.059 | 0.023 | −0.004 | 0.116 | 0.231 | 0.347 | 30.8% |

At 300 K the principal values are 0.306, 0.588 and 0.728, and the terms between branches give 34% of the mean. From 300 to 600 K the mean goes as T to the power −0.47, where particles with a classical heat capacity would give −1. The value at 50 K hangs on few modes, and is the least sure.

With the heat capacity C, the mean conductivity gives the diffusivity κ/C, which sets how fast a change of temperature spreads, and the effusivity √(κC), which sets how much heat a surface takes up.

| T (K) | κ (W/(m K)) | C (MJ/(m³ K)) | Diffusivity (mm²/s) | Effusivity (W √s/(m² K)) |
| --- | --- | --- | --- | --- |
| 100 | 1.32 | 1.08 | 1.22 | 1200 |
| 300 | 0.540 | 1.44 | 0.374 | 880 |
| 600 | 0.391 | 1.50 | 0.261 | 770 |

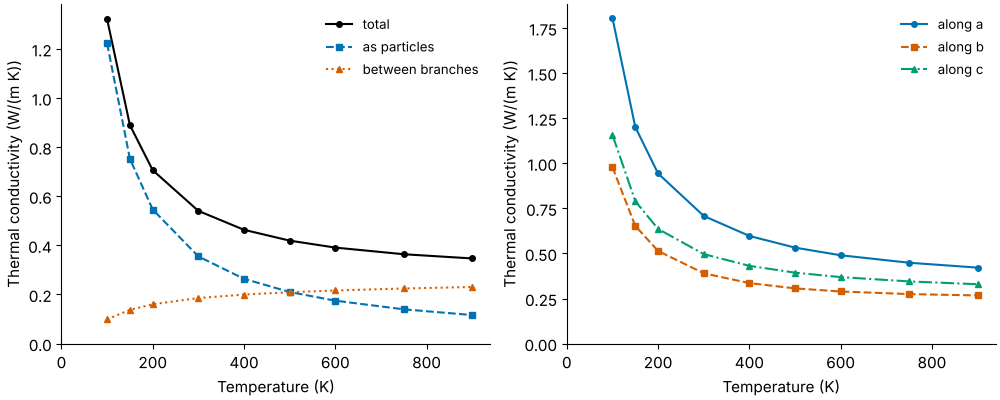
The lattice's thermal conductivity of S327, from the first run (on a mesh, with Lorentzian lines), as the mean over directions with its two parts (left), and in total along the conventional cell's axes (right).

#### Which phonons carry it

| Frequency (THz) | Particle conductivity at 300 K (mW/(m K)) |
| --- | --- |
| 0.00 to 0.50 | 110.2 |
| 0.50 to 0.99 | 163.9 |
| 0.99 to 1.49 | 39.3 |
| 1.49 to 1.98 | 18.9 |
| 1.98 to 2.48 | 7.1 |
| 2.48 to 2.97 | 3.8 |
| 2.97 to 3.47 | 3.7 |
| 3.47 to 3.97 | 0.3 |
| 3.97 to 4.46 | 0.5 |
| 4.46 to 4.96 | 0.3 |
| 4.96 to 5.45 | 0.0 |
| 5.45 to 5.95 | 0.7 |
| 5.95 to 6.44 | 0.9 |
| 6.44 to 6.94 | 1.1 |
| 6.94 to 7.44 | 0.5 |
| 7.44 to 7.93 | 0.6 |
| 7.93 to 8.43 | 0.6 |
| 8.43 to 8.92 | 1.2 |
| 8.92 to 9.42 | 0.7 |
| 9.42 to 9.91 | 0.6 |

| Mean free path up to (nm) | Share of the particle conductivity |
| --- | --- |
| 0.060 | 0.3% |
| 0.12 | 1.4% |
| 0.24 | 2.7% |
| 0.48 | 4.8% |
| 0.96 | 9.7% |
| 1.9 | 16.9% |
| 3.9 | 24.5% |
| 7.7 | 39.0% |
| 15 | 57.7% |
| 31 | 77.4% |
| 62 | 98.3% |

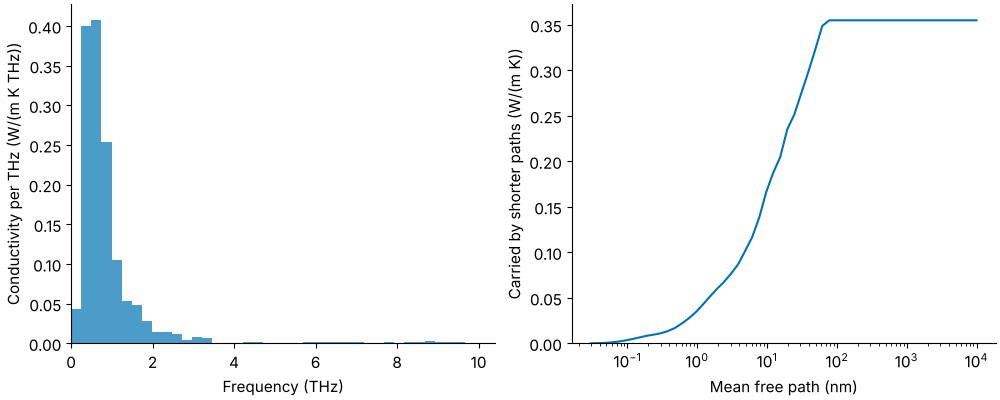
Which phonons of S327 carry the particle part of the conductivity at 300 K, by frequency (left) and accumulated over mean free path (right). Half of it comes from under 0.7 THz, and half from paths shorter than 11 nm.

Walls a distance L apart add a rate of about v/L to each mode. This is the mean conductivity with them, taking the terms between branches as unchanged, beside that of an isotopically pure crystal.

| T (K) | Large crystal | L = 10 nm | L = 30 nm | L = 100 nm | L = 1,000 nm | No isotopes |
| --- | --- | --- | --- | --- | --- | --- |
| 100 | 1.32 | 0.450 | 0.676 | 0.945 | 1.25 | 1.33 |
| 300 | 0.540 | 0.365 | 0.435 | 0.493 | 0.534 | 0.541 |
| 600 | 0.391 | 0.327 | 0.358 | 0.378 | 0.390 | 0.391 |

#### Convergence

At 300 K, as means over directions in W/(m K):

| Run | Wave vectors | Range of the constants (Å) | As particles | Between branches | Total |
| --- | --- | --- | --- | --- | --- |
| Main | 288 | 6.86 | 0.355 | 0.185 | 0.540 |
| Coarser mesh | 126 | 6.86 | 0.329 | 0.187 | 0.515 |
| Coarser mesh and shorter range | 126 | 5.63 | 0.305 | 0.188 | 0.493 |

The bar below also uses the test against r²SCAN+rVV10 that was made for the thermal expansion, in which the potential's harmonic forces were 1.02 times DFT's, and its anharmonic ones 1.01 times.

The runs' differences give an error bar on the mean at 300 K. Where the finer mesh gives more, what a mesh misses is taken to go as its spacing. The particle part goes as the harmonic constants to the power 3.5, over the square of the cubic ones, and the coherence roughly as the root of the harmonic ones. Scaling each set to match DFT's forces gives the last two rows.

| Source | Arithmetic | Change (W/(m K)) |
| --- | --- | --- |
| Mesh, carried on to an endless one | (0.540 − 0.515)/(∛(288/126) − 1) | 0.079 |
| Range of the constants | 0.493 − 0.515 | −0.022 |
| The potential against DFT, in the particle part | 0.355 × (1.01²/1.02^3.5 − 1) | −0.017 |
| The potential against DFT, in the coherence | 0.185 × (1/√1.02 − 1) | −0.002 |

The root of the sum of their squares is 0.084 W/(m K).

A finite mesh misses the longest sound waves, and relaxation times treat collisions that keep the crystal momentum as if they resisted the flow. Both tend to make the value too low, and leaving out four-phonon scattering and defects makes it too high.

### The polymorph's values

At 300 K the mean is 0.54 ± 0.08 W/(m K). That bar is the mean's alone, and covers the mesh and the range of the third-order constants, and the potential's difference from DFT. It doesn't cover the harmonic supercell's size, four-phonon scattering, the shift of frequencies with temperature or defects, which may matter more.

At 300 K S327 conducts 0.708, 0.390 and 0.496 W/(m K) along its conventional axes a, b and c. Half of its particle part comes from mean free paths under 11 nm, and grains of 30 nm would bring the mean down to 0.435 W/(m K).

The formula for the coherence counts beating within one layer, chain or molecular unit as flow, even where no force joins that unit to the next. So it can overstate the conductivity across weak bonds, and with it the mean, which the bar doesn't cover. In S327 the modes' widths at 300 K average 10% of their frequencies, counting none as over 100%, and modes wider than their frequency hold 0.0% of the heat capacity. The theory takes the widths to be small, so the value is far rougher than its bar. For these phonons DFT's structure of S327 was relaxed afresh in the learned potential, which changed it by −3.7% in volume and up to 0.55 Å in an atom's place. The phonons are those of the result, which can differ from the search's structure too. In the learned potential S327 doesn't keep DFT's structure (P-1). Relaxed and then shaken, it falls by a further 3.2 meV per atom to a distorted one (P-1), and its phonons are those of that structure. The potential has no spins, so magnetic order, its heat capacity and its coupling to the lattice are left out. In S327 53% of the rms force at 600 K isn't harmonic, so its values at that temperature and above are rough. For Li in S327 60% of the rms force isn't harmonic at 300 K, so that element's motion is rough from there. No separate long-range electric term is added to the phonons, so the splitting of longitudinal from transverse optical modes is missing at Γ and rough near it. The values are for a perfect crystal, and assume that the phase survives at each temperature.

Relaxed in the learned potential, S327 has the same structure as S212, with no atom over 0.01 Å from its counterpart. So these values are that one structure's, and can't tell those polymorphs apart.



Further known sources of error: the mesh of k-points or wave vectors.

## Inelastic neutron scattering of polymorph S327

The phonons here are calculated in the learned interatomic potential that was used for the structure search.

A neutron that creates a phonon loses that phonon's energy, so the scattering at each momentum transfer Q maps the spectrum. For one mode of angular frequency ω and eigenvector e, the strength is |Σ b·exp(−Q·U·Q/2)·(Q·e)/√m|²·(n + 1)·ħ/(2ω). Σ runs over the primitive cell's N atoms, b is the natural element's coherent scattering length in pymatgen's table, U the atom's mean square displacement, m its mass and n the mode's occupation. The dynamical matrix is taken at Q with the atoms' positions in its phases, so e already holds the phase factor through which the atoms interfere. S(Q, E) is the sum of the strengths in an energy bin, averaged over the directions of Q, and divided by N and by the bin's width. Modes under 0.1 THz are left out.

### Polymorph S327

The phonons are the learned potential's, from a supercell of 231 atoms. In each of 40 shells of Q, 0.25 1/Å thick, 100 vectors were drawn at random. The table gives S(Q, E) in thousandths of fm² per meV and atom, averaged over ranges of Q in 1/Å. Empty rows are skipped. Below the optical modes the scattering comes from few of the vectors, and is the least sure. Warming fills the low modes, but its thermal factor also weakens every one-phonon line, so the warm spectrum can lie under the cold one at high energies.

| Energy (meV) | 20 K, Q 0 to 2 | 20 K, Q 2 to 4 | 20 K, Q 4 to 6 | 20 K, Q 6 to 8 | 20 K, Q 8 to 10 | 300 K, Q 2 to 10 |
| --- | --- | --- | --- | --- | --- | --- |
| 0.0 to 1.1 | 5.4 | 26.0 | 51.2 | 152.9 | 300.3 | 433.9 |
| 1.1 to 2.1 | 6.5 | 68.7 | 142.4 | 247.2 | 460.1 | 706.3 |
| 2.1 to 3.2 | 10.9 | 90.9 | 255.7 | 398.0 | 554.7 | 824.9 |
| 3.2 to 4.3 | 13.1 | 112.4 | 262.0 | 450.2 | 679.3 | 749.9 |
| 4.3 to 5.3 | 14.2 | 113.2 | 257.5 | 510.5 | 765.3 | 661.7 |
| 5.3 to 6.4 | 14.0 | 122.3 | 269.9 | 481.3 | 738.1 | 569.8 |
| 6.4 to 7.5 | 14.5 | 114.5 | 265.7 | 488.8 | 730.3 | 508.3 |
| 7.5 to 8.5 | 10.9 | 84.6 | 206.1 | 377.6 | 559.4 | 348.0 |
| 8.5 to 9.6 | 6.6 | 51.9 | 117.4 | 222.1 | 332.7 | 174.9 |
| 9.6 to 10.7 | 9.4 | 73.3 | 182.2 | 320.2 | 469.4 | 241.8 |
| 10.7 to 11.7 | 4.8 | 36.3 | 91.5 | 156.2 | 237.5 | 114.6 |
| 11.7 to 12.8 | 3.9 | 38.5 | 88.5 | 163.4 | 242.9 | 106.0 |
| 12.8 to 13.9 | 6.9 | 56.5 | 139.6 | 254.2 | 371.9 | 161.1 |
| 13.9 to 14.9 | 5.3 | 41.9 | 121.1 | 197.0 | 294.3 | 127.8 |
| 14.9 to 16.0 | 0.1 | 1.3 | 3.7 | 5.6 | 8.6 | 3.9 |
| 17.1 to 18.1 | 2.2 | 16.7 | 38.6 | 61.7 | 85.5 | 33.9 |
| 18.1 to 19.2 | 2.1 | 16.0 | 37.8 | 61.9 | 80.3 | 31.5 |
| 19.2 to 20.2 | 0.3 | 1.9 | 3.8 | 6.2 | 8.4 | 2.9 |
| 21.3 to 22.4 | 0.2 | 0.9 | 2.5 | 2.9 | 5.9 | 1.8 |
| 22.4 to 23.4 | 3.1 | 18.9 | 49.8 | 81.2 | 105.9 | 34.9 |
| 23.4 to 24.5 | 1.7 | 9.8 | 24.2 | 43.6 | 60.1 | 19.3 |
| 24.5 to 25.6 | 2.9 | 16.3 | 43.4 | 75.3 | 110.2 | 30.5 |
| 25.6 to 26.6 | 0.8 | 4.2 | 11.7 | 21.2 | 25.5 | 8.2 |
| 26.6 to 27.7 | 1.1 | 6.1 | 15.2 | 26.4 | 31.3 | 10.2 |
| 27.7 to 28.8 | 0.7 | 3.3 | 8.3 | 14.2 | 19.5 | 5.7 |
| 28.8 to 29.8 | 0.5 | 2.9 | 7.6 | 12.5 | 14.6 | 4.7 |
| 29.8 to 30.9 | 0.6 | 3.5 | 7.2 | 12.9 | 18.1 | 4.9 |
| 30.9 to 32.0 | 0.9 | 4.8 | 12.8 | 18.9 | 26.6 | 7.3 |
| 32.0 to 33.0 | 1.0 | 4.1 | 11.1 | 19.8 | 28.0 | 7.1 |
| 33.0 to 34.1 | 1.1 | 5.1 | 13.9 | 22.0 | 39.4 | 8.4 |
| 34.1 to 35.2 | 1.6 | 8.5 | 25.0 | 39.5 | 51.4 | 13.5 |
| 35.2 to 36.2 | 1.5 | 6.6 | 19.3 | 32.2 | 41.3 | 10.8 |
| 36.2 to 37.3 | 1.0 | 4.6 | 12.9 | 21.7 | 28.5 | 7.4 |
| 37.3 to 38.4 | 0.6 | 3.4 | 8.1 | 15.3 | 20.7 | 5.1 |
| 38.4 to 39.4 | 1.9 | 9.9 | 28.8 | 48.5 | 70.0 | 17.3 |
| 39.4 to 40.5 | 2.9 | 13.0 | 37.0 | 69.3 | 91.8 | 23.1 |
| 40.5 to 41.6 | 0.7 | 3.6 | 10.3 | 18.9 | 26.7 | 6.3 |

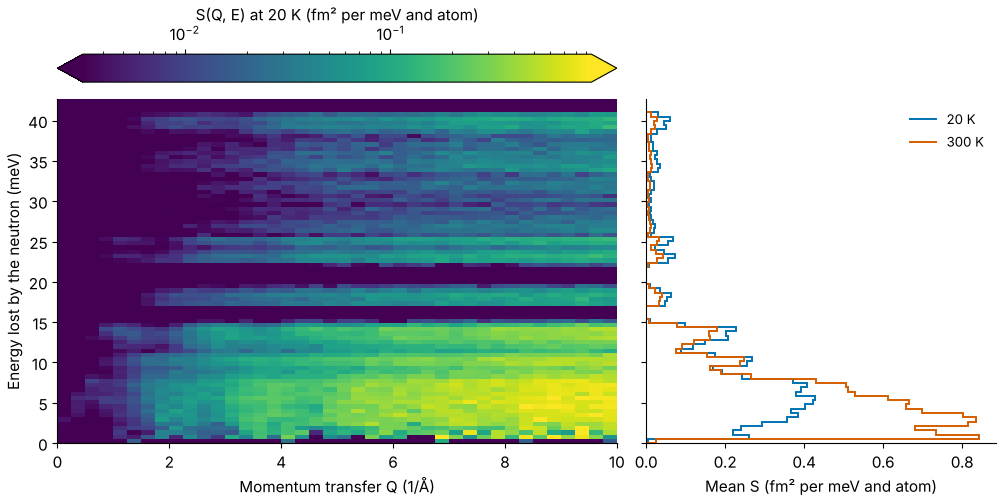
The coherent one-phonon scattering by a powder of S327 at 20 K (left, on a logarithmic scale), and its mean over Q from 2 to 10 1/Å at two temperatures (right). The speckle comes from sampling 100 vectors in each shell of Q.

These are the peaks of the mean spectrum at 20 K. A peak is a bin, 0.53 meV wide, that stands over three combined standard errors above the dip between it and any higher one. The search starts after the first bin that lies wholly above 0.1 THz, and at most the ten highest are listed.

| Energy (meV) | THz | S (fm² per meV and atom) | Standard error of S over ten batches of directions |
| --- | --- | --- | --- |
| 5.6 | 1.35 | 0.4268 | ±0.0103 |
| 10.4 | 2.51 | 0.2679 | ±0.0065 |
| 14.1 | 3.41 | 0.2282 | ±0.0048 |
| 18.4 | 4.45 | 0.0620 | ±0.0014 |
| 23.2 | 5.60 | 0.0725 | ±0.0013 |
| 25.3 | 6.12 | 0.0676 | ±0.0015 |
| 26.9 | 6.51 | 0.0217 | ±0.0006 |
| 34.4 | 8.31 | 0.0343 | ±0.0014 |
| 39.2 | 9.47 | 0.0512 | ±0.0010 |
| 40.2 | 9.73 | 0.0610 | ±0.0016 |

### Limits

As a test, six supercells were drawn from the harmonic phonons' own distribution of displacements, with zero-point motion. This is the rms force that the harmonic constants miss in them, as a share of the whole, at the first of 100, 300 and 600 K where it passes 40%. A large share need not shift an element's mean frequency much.

| T (K) | All atoms of S327 | Li | Fe | Br | Sn |
| --- | --- | --- | --- | --- | --- |
| 300 | 37% | 60% | 27% | 36% | 26% |
| 600 | 53% | 78% | 36% | 52% | 35% |

The bars cover the sampling alone. Incoherent scattering, absorption, scattering by several phonons and the modes' widths are left out, as is which Q and E an instrument can reach. For these phonons DFT's structure of S327 was relaxed afresh in the learned potential, which changed it by −3.7% in volume and up to 0.55 Å in an atom's place. The phonons are those of the result, which can differ from the search's structure too. In the learned potential S327 doesn't keep DFT's structure (P-1). Relaxed and then shaken, it falls by a further 3.2 meV per atom to a distorted one (P-1), and its phonons are those of that structure. In S327 53% of the rms force at 600 K isn't harmonic, so its values at that temperature and above are rough. For Li in S327 60% of the rms force isn't harmonic at 300 K, so that element's motion is rough from there. No separate long-range electric term is added to the phonons, so the splitting of longitudinal from transverse optical modes is missing at Γ and rough near it. The potential has no spins, and magnetic scattering is left out.

Relaxed in the learned potential, S327 has the same structure as S212, with no atom over 0.01 Å from its counterpart. So these values are that one structure's, and can't tell those polymorphs apart.

## Powder patterns and thermal motion of polymorph S327

DFT here is VASP in r²SCAN+rVV10.

The phonons here are calculated in the learned interatomic potential that was used for the structure search.

A powder pattern is how a laboratory would recognise the phase. The lines' places follow from the cell by Bragg's law, λ = 2d sin θ, and their strengths from the structure factor F = Σ f·exp(−2π² g·U·g)·exp(2πi g·r), summed over the atoms. Here g is the reciprocal vector of length 1/d, r an atom's place, U its tensor of mean square displacements, and f its scattering strength. For X-rays f starts at the atomic number and falls with sin θ/λ, and for neutrons it's a fixed length, which doesn't grow with the atomic number. Both come from standard tables for neutral, natural atoms. The wavelength is set to λ = 1.5406 Å (copper Kα₁) throughout.

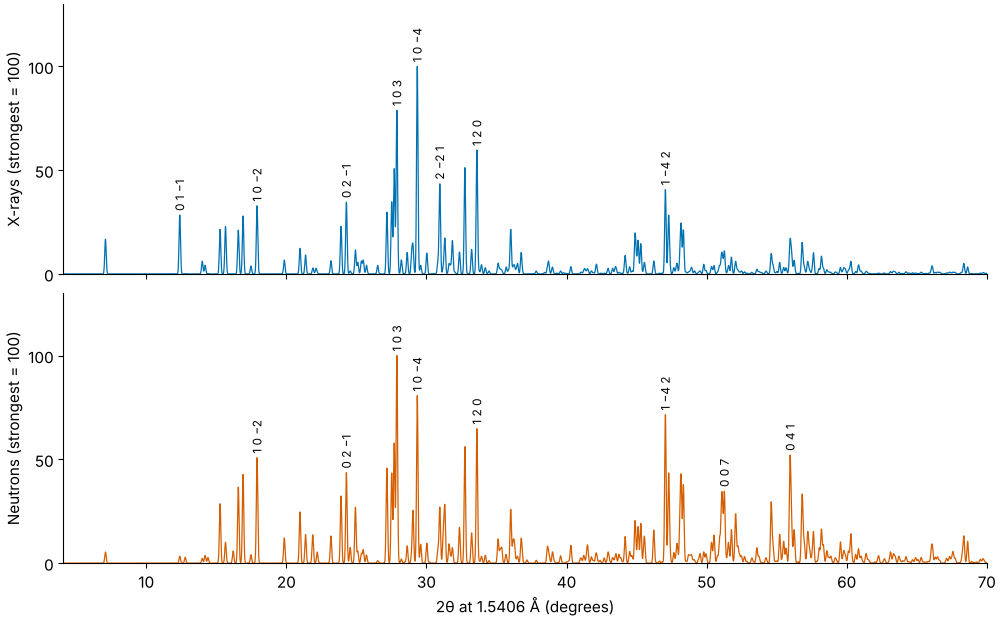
The calculated powder pattern of S327, for X-rays (top) and neutrons (bottom). Lines are given a full width of 0.12°, and some strong peaks are labelled, in the conventional cell of S327, by the reflection that adds the most at their top.

### Polymorph S327

DFT's static cell, in P-1, has a = 6.681, b = 7.633 and c = 13.023 Å, with α = 105.6°, β = 95.0° and γ = 108.6°. The thermal strain comes from the learned potential's phonons in twelve strained cells. To first order it is the elastic compliance times Σ E·γ/V, where E is a mode's energy with its zero-point part, γ its Grüneisen tensor and V the volume. At 300 K that gives 1.51%, 1.17% and 1.81% along a, b and c. The cell then has a = 6.785, b = 7.721 and c = 13.263 Å, with α = 106.6°, β = 95.1° and γ = 108.2°, which is 4.2% larger in volume. The fractional coordinates are left as DFT's.

#### Thermal motion

An atom of mass m has U = Σ E·e·e*/(m·ω²), averaged over the mesh's wave vectors and summed over the branches, where E is a mode's energy with its zero-point part and e the atom's part of its eigenvector. These come from the learned potential's harmonic phonons, on a mesh of 12×12×6. A finite mesh misses a little of the longest waves' motion. At 300 K the distinct sites have the following, in Å², with B = 8π²U for the mean.

| Element and Wyckoff letter | x | y | z | Least U | Middle | Greatest | Mean U | B |
| --- | --- | --- | --- | --- | --- | --- | --- | --- |
| Li i | 0.1931 | 0.4155 | 0.7733 | 0.0311 | 0.0468 | 0.0690 | 0.0489 | 3.86 |
| Li i | 0.5970 | 0.2097 | 0.6342 | 0.0317 | 0.0360 | 0.0584 | 0.0420 | 3.32 |
| Fe i | 0.2741 | 0.3943 | 0.1333 | 0.0200 | 0.0215 | 0.0324 | 0.0246 | 1.94 |
| Br i | 0.0179 | 0.2523 | 0.9768 | 0.0209 | 0.0337 | 0.0437 | 0.0328 | 2.59 |
| Br i | 0.5003 | 0.2810 | 0.8428 | 0.0263 | 0.0274 | 0.0302 | 0.0279 | 2.20 |
| Br i | 0.4893 | 0.7711 | 0.8538 | 0.0239 | 0.0267 | 0.0516 | 0.0341 | 2.69 |
| Br i | 0.8862 | 0.0556 | 0.6901 | 0.0172 | 0.0251 | 0.0292 | 0.0238 | 1.88 |
| Br i | 0.2797 | 0.8562 | 0.5635 | 0.0173 | 0.0255 | 0.0294 | 0.0241 | 1.90 |
| Br i | 0.2980 | 0.3500 | 0.5718 | 0.0198 | 0.0264 | 0.0284 | 0.0248 | 1.96 |
| Br i | 0.0985 | 0.4290 | 0.2848 | 0.0228 | 0.0306 | 0.0349 | 0.0294 | 2.32 |
| Sn b | 0.0000 | 0.0000 | 0.5000 | 0.0153 | 0.0167 | 0.0236 | 0.0185 | 1.46 |

| T (K) | Mean U of Li | Mean U of Fe | Mean U of Br | Mean U of Sn |
| --- | --- | --- | --- | --- |
| 0 | 0.0129 | 0.0027 | 0.0030 | 0.0017 |
| 100 | 0.0196 | 0.0088 | 0.0098 | 0.0064 |
| 200 | 0.0319 | 0.0166 | 0.0189 | 0.0124 |
| 300 | 0.0455 | 0.0246 | 0.0281 | 0.0185 |
| 400 | 0.0596 | 0.0327 | 0.0374 | 0.0246 |
| 600 | 0.0881 | 0.0489 | 0.0560 | 0.0369 |
| 900 | 0.1314 | 0.0733 | 0.0840 | 0.0553 |

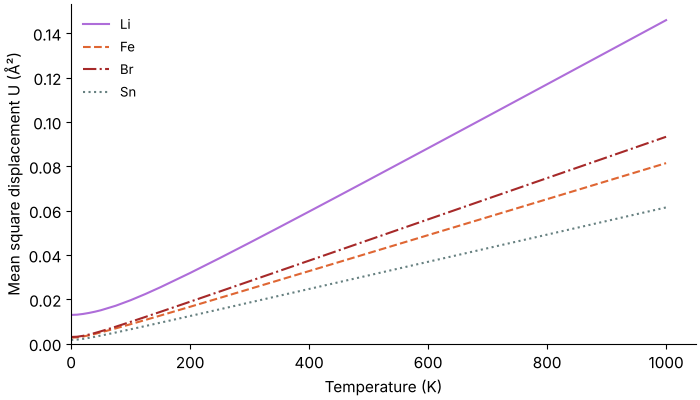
The harmonic mean square displacement along one direction in S327, averaged over directions and over each element's atoms. What remains at 0 K is zero-point motion.

#### The strongest X-ray line, worked through

For 1 0 −4, d = 3.0411 Å, so 2θ = 29.35° and sin θ/λ = 0.1644 per Å. Each element's sum is over its atoms in the calculated cell of 21, and holds their phases and thermal factors.

| Element | f (electrons) | Sum, real part | Imaginary part |
| --- | --- | --- | --- |
| Li | 1.85 | 3.180 | 0.000 |
| Fe | 21.30 | −0.108 | 0.000 |
| Br | 29.40 | 11.287 | 0.000 |
| Sn | 42.43 | 0.965 | 0.000 |

Adding f times each sum gives |F| = 376.3 electrons. The line's strength is |F|² times the number of equivalent reflections, 2, times the Lorentz and polarisation factor (1 + cos²2θ)/(sin²θ·cos θ) = 28.4. Neutrons have the same form without the factor 1 + cos²2θ.

#### Lines

From 2θ = 3.1° to 70°, 278 distinct reflections reach 1% of the strongest for X-rays or for neutrons. These are the 150 strongest. Reflections that overlap are listed apart.

| h k l | d (Å) | 2θ (°) | Equivalents | X-ray F (electrons) | X-ray strength (strongest = 100) | Neutron F (fm) | Neutron strength (strongest = 100) |
| --- | --- | --- | --- | --- | --- | --- | --- |
| 0 0 1 | 12.4640 | 7.09 | 2 | 35.9 | 16.7 | 4.8 | 5.4 |
| 0 1 −1 | 7.1376 | 12.39 | 2 | 82.1 | 28.4 | 6.6 | 3.3 |
| 1 0 0 | 6.3221 | 14.00 | 2 | 43.1 | 6.1 | 6.2 | 2.3 |
| 0 0 2 | 6.2320 | 14.20 | 2 | 36.2 | 4.2 | 8.0 | 3.7 |
| 1 −1 0 | 5.7982 | 15.27 | 2 | 88.4 | 21.5 | 23.9 | 28.6 |
| 0 1 −2 | 5.6558 | 15.66 | 2 | 93.5 | 22.8 | 14.6 | 10.1 |
| 1 −1 1 | 5.4657 | 16.20 | 2 | 2.2 | 0.0 | 11.5 | 5.9 |
| 0 1 1 | 5.3462 | 16.57 | 2 | 95.2 | 21.1 | 29.3 | 36.6 |
| 1 0 1 | 5.2394 | 16.91 | 2 | 111.9 | 28.0 | 32.3 | 42.7 |
| −1 1 1 | 5.0709 | 17.47 | 2 | 42.6 | 3.8 | 10.3 | 4.1 |
| 1 0 −2 | 4.9493 | 17.91 | 2 | 128.7 | 32.9 | 37.3 | 50.9 |
| 1 −1 2 | 4.4686 | 19.85 | 2 | 64.4 | 6.7 | 20.1 | 12.1 |
| 1 1 −1 | 4.2325 | 20.97 | 2 | 92.3 | 12.2 | 29.3 | 23.1 |
| 0 0 3 | 4.1547 | 21.37 | 2 | 81.6 | 9.2 | 23.0 | 13.8 |
| 1 0 2 | 4.0585 | 21.88 | 2 | 36.8 | 1.8 | 22.6 | 12.6 |
| 1 1 −2 | 4.0006 | 22.20 | 2 | 20.9 | 0.6 | 14.9 | 5.3 |
| 1 0 −3 | 3.8338 | 23.18 | 2 | 74.2 | 6.4 | 24.3 | 13.1 |
| 1 −2 1 | 3.7200 | 23.90 | 2 | 145.1 | 23.0 | 39.4 | 32.3 |
| 0 2 −1 | 3.6622 | 24.28 | 2 | 181.0 | 34.5 | 46.4 | 43.6 |
| 1 −2 0 | 3.6223 | 24.56 | 2 | 37.3 | 1.4 | 19.5 | 7.5 |
| 0 2 −2 | 3.5688 | 24.93 | 2 | 107.6 | 11.6 | 37.4 | 26.9 |
| 1 −1 3 | 3.5454 | 25.10 | 2 | 75.3 | 5.6 | 17.3 | 5.7 |
| 1 −2 2 | 3.5096 | 25.36 | 2 | 56.9 | 3.1 | 15.5 | 4.4 |
| 1 1 −3 | 3.4918 | 25.49 | 2 | 82.8 | 6.5 | 18.6 | 6.4 |
| 0 2 0 | 3.4610 | 25.72 | 2 | 67.3 | 4.2 | 14.7 | 3.9 |
| 2 −1 0 | 3.3585 | 26.52 | 2 | 68.4 | 4.1 | 8.3 | 1.2 |
| −2 1 1 | 3.2821 | 27.15 | 2 | 35.1 | 1.0 | 21.3 | 7.4 |
| −1 2 1 | 3.2785 | 27.18 | 2 | 185.1 | 28.5 | 48.0 | 37.5 |
| 0 2 −3 | 3.2386 | 27.52 | 2 | 206.3 | 34.5 | 52.1 | 43.3 |
| 2 0 −1 | 3.2179 | 27.70 | 2 | 251.4 | 50.5 | 60.6 | 57.7 |
| 1 0 3 | 3.1965 | 27.89 | 2 | 316.1 | 78.7 | 80.2 | 100.0 |
| 2 0 0 | 3.1611 | 28.21 | 2 | 93.9 | 6.8 | 11.5 | 2.0 |
| 1 −2 3 | 3.1161 | 28.62 | 2 | 117.0 | 10.2 | 19.0 | 5.4 |
| 0 2 1 | 3.0820 | 28.95 | 2 | 114.4 | 9.5 | 16.0 | 3.7 |
| 2 0 −2 | 3.0724 | 29.04 | 2 | 131.0 | 12.4 | 41.5 | 24.7 |
| 1 0 −4 | 3.0411 | 29.35 | 2 | 376.3 | 100.0 | 75.6 | 80.7 |
| −2 1 2 | 3.0168 | 29.59 | 2 | 77.2 | 4.1 | 25.6 | 9.1 |
| 1 1 2 | 2.9737 | 30.03 | 2 | 122.2 | 10.0 | 26.7 | 9.6 |
| 2 −2 0 | 2.8991 | 30.82 | 2 | 95.5 | 5.8 | 22.2 | 6.3 |
| 2 −2 1 | 2.8867 | 30.95 | 2 | 262.2 | 43.3 | 45.9 | 26.9 |
| 1 −1 4 | 2.8641 | 31.20 | 2 | 69.8 | 3.0 | 33.8 | 14.3 |
| −1 2 2 | 2.8544 | 31.31 | 2 | 166.4 | 17.0 | 46.2 | 26.6 |
| 0 2 −4 | 2.8279 | 31.61 | 2 | 88.0 | 4.7 | 27.2 | 9.1 |
| 1 2 −2 | 2.8185 | 31.72 | 2 | 74.0 | 3.3 | 14.3 | 2.5 |
| 1 2 −1 | 2.8072 | 31.85 | 2 | 164.1 | 15.9 | 24.7 | 7.4 |
| −2 2 1 | 2.7647 | 32.36 | 2 | 136.0 | 10.6 | 38.3 | 17.2 |
| 2 −2 2 | 2.7328 | 32.74 | 2 | 303.0 | 51.2 | 69.9 | 56.2 |
| 1 2 −3 | 2.6945 | 33.22 | 2 | 138.8 | 10.4 | 36.0 | 14.5 |
| 1 2 0 | 2.6651 | 33.60 | 2 | 336.3 | 59.6 | 76.9 | 64.8 |
| 2 0 2 | 2.6197 | 34.20 | 2 | 77.4 | 3.0 | 18.9 | 3.8 |
| 2 −1 3 | 2.5534 | 35.12 | 2 | 93.0 | 4.1 | 29.3 | 8.7 |
| 0 1 4 | 2.5434 | 35.26 | 2 | 67.8 | 2.2 | 24.9 | 6.2 |
| −2 2 2 | 2.5354 | 35.37 | 2 | 62.0 | 1.8 | 26.8 | 7.1 |
| 2 1 −3 | 2.5133 | 35.69 | 2 | 83.6 | 3.2 | 17.0 | 2.8 |
| 0 0 5 | 2.4928 | 36.00 | 2 | 50.8 | 1.2 | 17.9 | 3.1 |
| 1 0 −5 | 2.4915 | 36.02 | 2 | 208.7 | 19.7 | 48.7 | 22.9 |
| 1 2 −4 | 2.4809 | 36.18 | 2 | 80.0 | 2.9 | 30.8 | 9.1 |
| 2 0 −4 | 2.4746 | 36.27 | 2 | 92.2 | 3.8 | 30.9 | 9.1 |
| −1 2 3 | 2.4596 | 36.50 | 2 | 104.8 | 4.8 | 18.3 | 3.1 |
| 0 3 −2 | 2.4433 | 36.75 | 2 | 66.2 | 1.9 | 23.7 | 5.2 |
| 1 2 1 | 2.4429 | 36.76 | 2 | 106.5 | 4.9 | 19.0 | 3.3 |
| 0 2 −5 | 2.4425 | 36.77 | 2 | 85.7 | 3.2 | 15.6 | 2.3 |
| 2 −3 1 | 2.3288 | 38.63 | 2 | 79.9 | 2.5 | 29.2 | 7.2 |
| 1 −2 5 | 2.3237 | 38.72 | 2 | 120.1 | 5.6 | 20.2 | 3.4 |
| 0 3 0 | 2.3073 | 39.01 | 2 | 75.0 | 2.1 | 21.4 | 3.8 |
| −2 2 3 | 2.2753 | 39.58 | 2 | 62.6 | 1.4 | 20.9 | 3.5 |
| 1 2 −5 | 2.2357 | 40.31 | 2 | 99.9 | 3.5 | 32.7 | 8.4 |
| −3 1 2 | 2.1880 | 41.23 | 2 | 63.7 | 1.4 | 21.7 | 3.5 |
| 3 −1 1 | 2.1756 | 41.47 | 2 | 54.8 | 1.0 | 22.8 | 3.9 |
| 3 −2 0 | 2.1730 | 41.52 | 2 | 71.8 | 1.7 | 26.0 | 5.0 |
| 2 1 −5 | 2.1033 | 42.97 | 2 | 93.1 | 2.7 | 26.0 | 4.8 |
| 0 0 6 | 2.0773 | 43.53 | 2 | 90.3 | 2.4 | 23.8 | 3.9 |
| −3 1 3 | 2.0680 | 43.74 | 2 | 51.1 | 0.8 | 24.6 | 4.1 |
| −2 1 5 | 2.0487 | 44.17 | 2 | 66.0 | 1.3 | 26.6 | 4.7 |
| −3 2 2 | 2.0480 | 44.19 | 2 | 158.5 | 7.2 | 34.8 | 8.1 |
| 2 −3 4 | 2.0342 | 44.50 | 2 | 110.9 | 3.5 | 28.9 | 5.5 |
| 1 −2 6 | 2.0177 | 44.89 | 2 | 254.2 | 17.9 | 54.7 | 19.4 |
| 3 0 1 | 2.0141 | 44.97 | 2 | 154.8 | 6.6 | 23.7 | 3.6 |
| 0 2 4 | 2.0084 | 45.11 | 2 | 235.5 | 15.2 | 48.1 | 14.9 |
| 2 2 −4 | 2.0003 | 45.30 | 2 | 229.8 | 14.4 | 54.3 | 18.9 |
| 1 3 −4 | 1.9910 | 45.52 | 2 | 93.1 | 2.3 | 31.7 | 6.4 |
| 2 −2 5 | 1.9888 | 45.58 | 2 | 122.7 | 4.0 | 36.9 | 8.6 |
| 1 2 3 | 1.9622 | 46.23 | 2 | 153.4 | 6.1 | 46.7 | 13.5 |
| 3 −2 3 | 1.9303 | 47.04 | 2 | 179.1 | 8.0 | 54.8 | 18.0 |
| 3 0 −4 | 1.9298 | 47.05 | 2 | 106.0 | 2.8 | 26.9 | 4.3 |
| 1 −4 2 | 1.9294 | 47.06 | 2 | 349.7 | 30.5 | 91.8 | 50.5 |
| −3 2 3 | 1.9208 | 47.29 | 2 | 323.8 | 25.9 | 82.1 | 40.1 |
| −3 1 4 | 1.9186 | 47.34 | 2 | 125.4 | 3.9 | 29.8 | 5.3 |
| −1 1 6 | 1.8976 | 47.90 | 2 | 110.0 | 2.9 | 34.5 | 6.9 |
| 2 2 1 | 1.8902 | 48.10 | 2 | 178.6 | 7.6 | 56.9 | 18.7 |
| 3 0 2 | 1.8873 | 48.18 | 2 | 301.6 | 21.5 | 79.0 | 36.0 |
| −3 3 1 | 1.8822 | 48.32 | 2 | 94.5 | 2.1 | 23.4 | 3.2 |
| 0 1 −7 | 1.8813 | 48.34 | 2 | 138.5 | 4.5 | 46.0 | 12.1 |
| 2 2 −5 | 1.8812 | 48.34 | 2 | 249.8 | 14.6 | 62.8 | 22.6 |
| 1 3 1 | 1.8388 | 49.53 | 2 | 80.8 | 1.4 | 28.7 | 4.5 |
| 0 1 6 | 1.8298 | 49.79 | 2 | 143.5 | 4.5 | 31.5 | 5.4 |
| 2 −4 3 | 1.8243 | 49.95 | 2 | 84.6 | 1.6 | 28.1 | 4.3 |
| 2 −4 0 | 1.8112 | 50.34 | 2 | 123.9 | 3.3 | 41.3 | 9.1 |
| −2 2 5 | 1.8049 | 50.53 | 2 | 121.4 | 3.1 | 48.0 | 12.2 |
| 3 0 −5 | 1.7917 | 50.93 | 2 | 127.3 | 3.4 | 46.5 | 11.3 |
| 3 −2 4 | 1.7874 | 51.06 | 2 | 194.5 | 7.8 | 69.5 | 25.2 |
| 1 2 −7 | 1.7849 | 51.14 | 2 | 167.4 | 5.8 | 60.6 | 19.1 |
| 0 0 7 | 1.7806 | 51.27 | 2 | 226.2 | 10.5 | 79.9 | 33.1 |
| 2 −2 6 | 1.7727 | 51.51 | 2 | 67.8 | 0.9 | 27.5 | 3.9 |
| 1 −2 7 | 1.7707 | 51.57 | 2 | 133.9 | 3.6 | 38.7 | 7.7 |
| 0 2 5 | 1.7645 | 51.77 | 2 | 201.0 | 8.1 | 56.1 | 16.1 |
| 2 2 2 | 1.7555 | 52.05 | 2 | 129.7 | 3.3 | 48.8 | 12.0 |
| 2 −4 4 | 1.7548 | 52.08 | 2 | 92.0 | 1.7 | 40.5 | 8.3 |
| 1 2 4 | 1.7538 | 52.11 | 2 | 80.5 | 1.3 | 31.7 | 5.1 |
| 2 1 4 | 1.7495 | 52.25 | 2 | 28.7 | 0.2 | 25.8 | 3.3 |
| 3 −1 4 | 1.7420 | 52.49 | 2 | 86.2 | 1.4 | 26.1 | 3.4 |
| −2 4 1 | 1.7354 | 52.70 | 2 | 72.6 | 1.0 | 25.3 | 3.2 |
| 3 1 −5 | 1.7089 | 53.59 | 2 | 108.3 | 2.2 | 38.8 | 7.3 |
| 4 −2 0 | 1.6792 | 54.61 | 2 | 231.3 | 9.5 | 78.5 | 28.9 |
| 3 −4 1 | 1.6760 | 54.72 | 2 | 124.4 | 2.7 | 37.0 | 6.4 |
| 2 −4 5 | 1.6623 | 55.21 | 2 | 179.3 | 5.6 | 55.0 | 13.9 |
| 3 −4 0 | 1.6544 | 55.50 | 2 | 133.1 | 3.0 | 46.9 | 10.0 |
| 3 0 −6 | 1.6498 | 55.67 | 2 | 131.9 | 3.0 | 39.8 | 7.2 |
| 3 −2 5 | 1.6429 | 55.92 | 2 | 96.3 | 1.6 | 34.2 | 5.3 |
| 3 2 −2 | 1.6424 | 55.94 | 2 | 187.6 | 5.9 | 66.7 | 20.1 |
| 0 4 1 | 1.6416 | 55.97 | 2 | 218.2 | 8.0 | 70.1 | 22.1 |
| −4 2 2 | 1.6411 | 55.99 | 2 | 65.2 | 0.7 | 26.8 | 3.2 |
| −2 4 2 | 1.6392 | 56.06 | 2 | 214.9 | 7.7 | 51.8 | 12.1 |
| 1 4 −3 | 1.6343 | 56.24 | 2 | 190.5 | 6.0 | 56.8 | 14.4 |
| 0 4 −6 | 1.6193 | 56.81 | 2 | 272.8 | 12.1 | 70.9 | 22.1 |
| 2 2 3 | 1.6180 | 56.86 | 2 | 135.8 | 3.0 | 48.7 | 10.4 |
| −2 2 6 | 1.6154 | 56.96 | 2 | 140.5 | 3.2 | 42.4 | 7.9 |
| 4 0 −2 | 1.6090 | 57.21 | 2 | 171.9 | 4.7 | 47.2 | 9.7 |
| 4 0 −1 | 1.6078 | 57.25 | 2 | 68.8 | 0.8 | 27.3 | 3.2 |
| −2 1 7 | 1.6049 | 57.37 | 2 | 66.6 | 0.7 | 30.5 | 4.0 |
| 2 0 6 | 1.5983 | 57.63 | 2 | 253.0 | 10.1 | 58.5 | 14.7 |
| 2 −2 7 | 1.5881 | 58.03 | 2 | 128.8 | 2.6 | 40.8 | 7.1 |
| 4 0 −3 | 1.5840 | 58.20 | 2 | 233.9 | 8.4 | 60.8 | 15.7 |
| 4 0 0 | 1.5805 | 58.34 | 2 | 134.1 | 2.8 | 44.6 | 8.4 |
| 1 2 5 | 1.5745 | 58.58 | 2 | 104.0 | 1.6 | 32.3 | 4.4 |
| 0 3 −8 | 1.5513 | 59.54 | 2 | 89.6 | 1.2 | 29.0 | 3.4 |
| −1 3 5 | 1.5510 | 59.56 | 2 | 113.0 | 1.9 | 41.0 | 6.9 |
| 2 3 −6 | 1.5455 | 59.79 | 2 | 133.8 | 2.6 | 36.9 | 5.5 |
| −3 4 2 | 1.5381 | 60.11 | 2 | 91.7 | 1.2 | 34.9 | 4.9 |
| −2 4 3 | 1.5337 | 60.30 | 2 | 202.1 | 5.8 | 57.8 | 13.4 |
| 1 −4 7 | 1.5257 | 60.65 | 2 | 75.5 | 0.8 | 27.8 | 3.1 |
| 1 −3 8 | 1.5217 | 60.82 | 2 | 134.8 | 2.5 | 36.1 | 5.2 |
| 0 4 −7 | 1.5173 | 61.02 | 2 | 98.9 | 1.4 | 28.5 | 3.2 |
| 3 −3 6 | 1.4895 | 62.28 | 2 | 45.6 | 0.3 | 29.8 | 3.4 |
| −4 3 3 | 1.4716 | 63.13 | 2 | 92.6 | 1.1 | 35.4 | 4.7 |
| −1 4 4 | 1.4137 | 66.03 | 2 | 106.0 | 1.3 | 35.6 | 4.5 |
| 4 −4 3 | 1.4123 | 66.11 | 2 | 159.3 | 2.9 | 33.9 | 4.0 |
| 2 −5 6 | 1.3849 | 67.59 | 2 | 69.5 | 0.5 | 34.2 | 4.0 |
| 2 0 −9 | 1.3710 | 68.37 | 2 | 198.0 | 4.2 | 57.3 | 11.0 |
| 4 −4 4 | 1.3664 | 68.63 | 2 | 177.9 | 3.4 | 56.2 | 10.5 |

### Limits

As a test, six supercells were drawn from the harmonic phonons' own distribution of displacements, with zero-point motion. This is the rms force that the harmonic constants miss in them, as a share of the whole, at the first of 100, 300 and 600 K where it passes 40%. A large share need not shift an element's mean frequency much.

| T (K) | All atoms of S327 | Li | Fe | Br | Sn |
| --- | --- | --- | --- | --- | --- |
| 300 | 37% | 60% | 27% | 36% | 26% |
| 600 | 53% | 78% | 36% | 52% | 35% |

Texture, absorption, anomalous scattering and diffuse scattering are left out. The peaks' angles have no error bar, since the learned potential's relaxed structure is too far from DFT's for their lines to be compared. The neutron pattern is the nuclei's alone, with no magnetic lines. For these phonons DFT's structure of S327 was relaxed afresh in the learned potential, which changed it by −3.7% in volume and up to 0.55 Å in an atom's place. Only the thermal motion and expansion come from the result, which can differ from the search's structure too. In the learned potential S327 doesn't keep DFT's structure (P-1). Relaxed and then shaken, it falls by a further 3.2 meV per atom to a distorted one (P-1), and its phonons are those of that structure. In S327 53% of the rms force at 600 K isn't harmonic, so its values at that temperature and above are rough. For Li in S327 60% of the rms force isn't harmonic at 300 K, so that element's motion is rough from there. No separate long-range electric term is added to the phonons, so the splitting of longitudinal from transverse optical modes is missing at Γ and rough near it. Fluorescence from Fe would raise the background at this wavelength (copper Kα₁).

Relaxed in the learned potential, S327 has the same structure as S212, with no atom over 0.01 Å from its counterpart. So the thermal motion and expansion here are that one structure's, and can't tell those polymorphs apart.

## Optical properties of Li4Fe2SnBr14 in polymorph S327

It is one ordered structure, in space group P-1.

#### Set-up

The cell has 21 atoms, and these vectors in Å, which fix the axes x, y and z and all fractional coordinates: a₁ = (6.6815, -0.0084, 0.0073); a₂ = (-2.4227, 7.2386, -0.0061); a₃ = (-1.1543, -4.0731, 12.3160). The ground state is that of r²SCAN+rVV10 in VASP, at 600 eV on a 4×4×2 mesh, with 156 valence electrons. A Hubbard U − J of 2.2 eV on the d shell of Fe is added, as calculated in VASP for this composition, chosen within the range tried to match HSE06's moment, and the structure is kept as it was relaxed, without a U and with the relaxation's own spins. The spins are parallel, as in the relaxation, which need not be the lowest order.

```
       N       E                     dE             d eps       ncg     rms          rms(c)
DAV:   1     0.145130970823E+04    0.14513E+04   -0.76950E+04 16110   0.402E+03
DAV:   2    -0.905475692386E+02   -0.15419E+04   -0.14595E+04 15945   0.106E+03
DAV:   3    -0.316390874402E+03   -0.22584E+03   -0.22334E+03 16800   0.233E+02
DAV:   4    -0.325148737580E+03   -0.87579E+01   -0.87132E+01 13335   0.381E+01
DAV:   5    -0.325739601491E+03   -0.59086E+00   -0.58650E+00 15900   0.173E+01
DAV:   6    -0.325756787026E+03   -0.17186E-01   -0.17123E-01 11115   0.167E+00    0.407E+01
DAV:   7    -0.274536127641E+03    0.51221E+02   -0.84990E+01 15255   0.177E+02    0.156E+01
DAV:   8    -0.275377841235E+03   -0.84171E+00   -0.86690E+00 15855   0.283E+01    0.154E+01
DAV:   9    -0.275199062832E+03    0.17878E+00   -0.53838E-01 15630   0.820E+00    0.135E+01
DAV:  10    -0.274818832841E+03    0.38023E+00   -0.33087E+00 14715   0.279E+01    0.384E+00
DAV:  11    -0.274894590629E+03   -0.75758E-01   -0.32751E-01 13275   0.602E+00    0.242E+00
DAV:  12    -0.274896672475E+03   -0.20818E-02   -0.37968E-02 15975   0.280E+00    0.159E+00
DAV:  13    -0.274899112217E+03   -0.24397E-02   -0.44845E-03 14085   0.864E-01    0.817E-01
DAV:  14    -0.274897615248E+03    0.14970E-02   -0.13144E-02 14505   0.215E+00    0.327E-01
DAV:  15    -0.274898179055E+03   -0.56381E-03   -0.23746E-03 15300   0.578E-01    0.142E-01
DAV:  16    -0.274898280704E+03   -0.10165E-03   -0.31189E-04 14775   0.307E-01    0.747E-02
DAV:  17    -0.274898326012E+03   -0.45308E-04   -0.22771E-04 14475   0.196E-01    0.267E-02
DAV:  18    -0.274898351437E+03   -0.25425E-04   -0.44054E-05 12375   0.642E-02    0.138E-02
DAV:  19    -0.274898356484E+03   -0.50463E-05   -0.71831E-06  6600   0.321E-02
   1 F= -.27489836E+03 E0= -.27489836E+03  d E =-.136022E-22  mag=     9.9998
```

Its density was then held while many empty bands were found on other meshes. ε₂ is the sum of the squared dipoles of all the vertical transitions at each energy, integrated by tetrahedra, and ε₁ follows from it by the Kramers–Kronig relation. This treats electrons and holes as independent, so it has no excitons, no local fields and no transitions that need a phonon. These are the optical run's main settings.

```
ENCUT = 600
NBANDS = 258
ISMEAR = -5
SIGMA = 0.03
ISPIN = 2
LDAU = True
LDAUL = -1 2 -1 -1
LDAUU = 0.0 2.2 0.0 0.0
METAGGA = R2SCAN
LUSE_VDW = True
BPARAM = 11.95
CPARAM = 0.0093
ICHARG = 11
LOPTICS = True
OMEGAMAX = 120
NEDOS = 12001
CSHIFT = 1e-06
```

#### Convergence

On the 3×2×2 mesh VASP's real part begins with the static tensor:

```
  frequency dependent      REAL DIELECTRIC FUNCTION (independent particle, no local field effects) density-density
     E(ev)        X           Y           Z          XY          YZ          ZX
    0.000000    4.078408    3.871748    4.109006   -0.020756    0.092832    0.095198
```

On the 4×4×2 mesh VASP's real part begins with the static tensor:

```
  frequency dependent      REAL DIELECTRIC FUNCTION (independent particle, no local field effects) density-density
     E(ev)        X           Y           Z          XY          YZ          ZX
    0.000000    4.072730    3.829948    4.111274   -0.005303    0.092882    0.097073
```

| Mesh | Distinct points | Bands | Complete to (eV) | Least direct gap (eV) | ε₁(0) along x | Along y | Along z | Mean |
| --- | --- | --- | --- | --- | --- | --- | --- | --- |
| 3×2×2 | 8 | 270 | 26.65 | 2.117 | 4.078 | 3.872 | 4.109 | 4.020 |
| 4×4×2 | 20 | 300 | 29.08 | 2.089 | 4.073 | 3.830 | 4.111 | 4.005 |

A run is complete up to its top band's lowest level, measured from the valence top. VASP rounds the number of bands up to suit its processors, so two meshes can have unlike numbers. The finer mesh is the one used from here on. As a check, the static limit was also summed directly from the dipoles at the mesh's points, as ε = 1 + (8π e²/V) Σ w r²/ΔE, where r² is the squared dipole as a mean over x, y and z, with e² = 14.400 eV Å, V = 595.38 Å³ and w each point's weight with its spins. That gives 4.007, against 4.005 from VASP. Up to 24 eV, where both runs are complete, this sum is 4.001 on the coarser mesh and 3.976 on the finer. The table shows how this sum and the oscillator strengths build up with the transitions' energy.

| Up to (eV) | ε₁(0) so far | Electrons' worth of strength |
| --- | --- | --- |
| 3 | 1.328 | 1.06 |
| 4 | 1.642 | 2.66 |
| 5 | 1.795 | 3.97 |
| 6 | 1.969 | 6.42 |
| 7 | 2.181 | 10.35 |
| 8 | 2.459 | 17.06 |
| 9 | 2.752 | 26.27 |
| 10 | 3.087 | 39.36 |
| 12 | 3.550 | 63.05 |
| 14 | 3.750 | 77.32 |
| 16 | 3.842 | 86.21 |
| 18 | 3.900 | 93.34 |
| 20 | 3.937 | 99.07 |
| 22 | 3.961 | 103.59 |
| 24 | 3.976 | 106.89 |
| 26 | 3.985 | 109.35 |
| 28 | 3.991 | 111.48 |
| 30 | 3.996 | 113.10 |
| all | 4.007 | 124.53 |

A complete set of bands would give about the cell's 156 electrons, so 31 are missing, all in transitions above 29.08 eV. One electron's strength at the energy ΔE adds (4π e² ħ²/mV)/ΔE² = 2.32 eV²/ΔE² to the static permittivity. So the permittivity here is too low, by at most 31 × 2.32/29.08² = 0.09, and by less as far as those transitions lie higher.

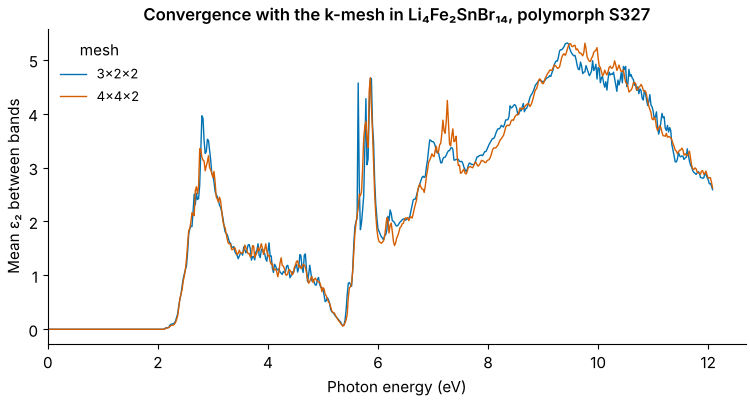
The mean ε₂ of transitions between bands on each k-mesh, as calculated, with no shift and no further smoothing.

#### The gap

The band edges were sought on the finer mesh and in a further run at the held density, at Γ and at the points where the band edges lay without a U. These are VASP's levels in eV round the gap, where the edges and the least direct gap lie.

```
 spin component 1
 k-point     1 :       0.5000    0.0000    0.5000
  band No.  band energies     occupation
     82      -0.7247      1.00000
     83      -0.4406      1.00000
     84       1.6483      0.00000
     85       5.1855      0.00000
 spin component 2
 k-point     3 :       0.0000    0.0000    0.0000
  band No.  band energies     occupation
     72      -0.8361      1.00000
     73      -0.6387      1.00000
     74       1.5596      0.00000
     75       1.6693      0.00000
```

So r²SCAN+rVV10+U has the valence top at (0.5, 0, 0.5), spin 1 and the conduction bottom at Γ, spin 2, and its gap is 1.5596 − (-0.4406) = 2.000 eV. The least direct gap is 2.089 eV, at (0.5, 0, 0.5), spin 1.

A semilocal functional tends to make gaps too narrow, so the levels were calculated again in the hybrid HSE06, with no U. A gap needs fewer k-points than a spectrum does. It was run at 500 eV on a 2×2×1 mesh, with the points where the band edges lay without a U added at no weight where the mesh lacks them. r²SCAN+U was run first with the same settings and no rVV10, to give the starting orbitals and a gap to compare with.

```
 spin component 1
 k-point     1 :       0.0000    0.0000    0.0000
  band No.  band energies     occupation
     82      -0.6201      1.00000
     83      -0.4744      1.00000
     84       1.6575      0.00000
     85       5.0932      0.00000
 k-point     2 :       0.5000    0.0000    0.0000
  band No.  band energies     occupation
     82      -0.7294      1.00000
     83      -0.4433      1.00000
     84       1.6789      0.00000
     85       5.2464      0.00000
 k-point     3 :       0.0000    0.5000    0.0000
  band No.  band energies     occupation
     82      -0.7942      1.00000
     83      -0.6138      1.00000
     84       1.9878      0.00000
     85       5.3273      0.00000
 k-point     4 :       0.5000    0.5000    0.0000
  band No.  band energies     occupation
     82      -0.7816      1.00000
     83      -0.7668      1.00000
     84       1.8596      0.00000
     85       5.4550      0.00000
 k-point     5 :      -0.5000    0.0000    0.5000
  band No.  band energies     occupation
     82      -0.7205      1.00000
     83      -0.4363      1.00000
     84       1.6652      0.00000
     85       5.2351      0.00000
 k-point     6 :       0.0000    0.0000    0.5000
  band No.  band energies     occupation
     82      -0.6762      1.00000
     83      -0.4730      1.00000
     84       1.6810      0.00000
     85       5.1738      0.00000
 spin component 2
 k-point     1 :       0.0000    0.0000    0.0000
  band No.  band energies     occupation
     72      -0.8304      1.00000
     73      -0.6327      1.00000
     74       1.5768      0.00000
     75       1.6850      0.00000
 k-point     2 :       0.5000    0.0000    0.0000
  band No.  band energies     occupation
     72      -0.8420      1.00000
     73      -0.6312      1.00000
     74       1.6076      0.00000
     75       1.7579      0.00000
 k-point     3 :       0.0000    0.5000    0.0000
  band No.  band energies     occupation
     72      -0.9451      1.00000
     73      -0.9059      1.00000
     74       1.7095      0.00000
     75       1.7267      0.00000
 k-point     4 :       0.5000    0.5000    0.0000
  band No.  band energies     occupation
     72      -0.9148      1.00000
     73      -0.7301      1.00000
     74       1.6845      0.00000
     75       1.7290      0.00000
 k-point     5 :      -0.5000    0.0000    0.5000
  band No.  band energies     occupation
     72      -0.8672      1.00000
     73      -0.6335      1.00000
     74       1.6049      0.00000
     75       1.7457      0.00000
 k-point     6 :       0.0000    0.0000    0.5000
  band No.  band energies     occupation
     72      -0.8663      1.00000
     73      -0.6344      1.00000
     74       1.5859      0.00000
     75       1.6884      0.00000
```

Its gap is 1.5768 − (-0.4363) = 2.013 eV, and its least direct gap among these few points 2.102 eV. The hybrid then took these settings and cycles.

```
ENCUT = 500
NBANDS = 90
ISPIN = 2
GGA = PE
LHFCALC = True
HFSCREEN = 0.20787
PRECFOCK = Fast
```

```
       N       E                     dE             d eps       ncg     rms          rms(c)
DAV:   1    -0.985785043372E+02   -0.98579E+02   -0.25107E+00  3050   0.169E+01    0.144E+00
DAV:   2    -0.986029405679E+02   -0.24436E-01   -0.21551E-01  4300   0.548E+00    0.116E+00
DAV:   3    -0.986016850327E+02    0.12555E-02   -0.10107E-02  3760   0.168E+00    0.826E-01
DAV:   4    -0.985999574499E+02    0.17276E-02   -0.36025E-03  2910   0.682E-01    0.594E-01
DAV:   5    -0.985996661571E+02    0.29129E-03   -0.41050E-03  2440   0.514E-01    0.435E-01
DAV:   6    -0.985998286226E+02   -0.16247E-03   -0.11576E-03  1860   0.407E-01    0.328E-01
DAV:   7    -0.985999318999E+02   -0.10328E-03   -0.83402E-04  1660   0.416E-01
   1 F= -.98599932E+02 E0= -.98599932E+02  d E =-.151569E-74  mag=    10.0000
```

These are its levels at every point that was run.

```
 spin component 1
 k-point     1 :       0.0000    0.0000    0.0000
  band No.  band energies     occupation
     82      -1.0888      1.00000
     83      -0.9631      1.00000
     84       1.8860      0.00000
     85       5.2032      0.00000
 k-point     2 :       0.5000    0.0000    0.0000
  band No.  band energies     occupation
     82      -1.2054      1.00000
     83      -0.9296      1.00000
     84       1.9180      0.00000
     85       5.4034      0.00000
 k-point     3 :       0.0000    0.5000    0.0000
  band No.  band energies     occupation
     82      -1.2739      1.00000
     83      -1.0966      1.00000
     84       2.2488      0.00000
     85       5.4705      0.00000
 k-point     4 :       0.5000    0.5000    0.0000
  band No.  band energies     occupation
     82      -1.2714      1.00000
     83      -1.2440      1.00000
     84       2.1153      0.00000
     85       5.6649      0.00000
 k-point     5 :      -0.5000    0.0000    0.5000
  band No.  band energies     occupation
     82      -1.1935      1.00000
     83      -0.9212      1.00000
     84       1.9054      0.00000
     85       5.3898      0.00000
 k-point     6 :       0.0000    0.0000    0.5000
  band No.  band energies     occupation
     82      -1.1525      1.00000
     83      -0.9615      1.00000
     84       1.9103      0.00000
     85       5.2960      0.00000
 spin component 2
 k-point     1 :       0.0000    0.0000    0.0000
  band No.  band energies     occupation
     72      -1.2531      1.00000
     73      -1.0506      1.00000
     74       1.8105      0.00000
     75       1.9527      0.00000
 k-point     2 :       0.5000    0.0000    0.0000
  band No.  band energies     occupation
     72      -1.2692      1.00000
     73      -1.0482      1.00000
     74       1.8522      0.00000
     75       2.0551      0.00000
 k-point     3 :       0.0000    0.5000    0.0000
  band No.  band energies     occupation
     72      -1.3685      1.00000
     73      -1.3299      1.00000
     74       1.9973      0.00000
     75       2.0149      0.00000
 k-point     4 :       0.5000    0.5000    0.0000
  band No.  band energies     occupation
     72      -1.3454      1.00000
     73      -1.1499      1.00000
     74       1.9508      0.00000
     75       2.0329      0.00000
 k-point     5 :      -0.5000    0.0000    0.5000
  band No.  band energies     occupation
     72      -1.2982      1.00000
     73      -1.0500      1.00000
     74       1.8478      0.00000
     75       2.0429      0.00000
 k-point     6 :       0.0000    0.0000    0.5000
  band No.  band energies     occupation
     72      -1.2948      1.00000
     73      -1.0516      1.00000
     74       1.8284      0.00000
     75       1.9516      0.00000
```

The valence top lies at (-0.5, 0, 0.5) in spin 1 and the conduction bottom at Γ in spin 2, so the gap is 1.8105 − (-0.9212) = 2.732 eV. Among these points the least direct gap is 2.827 eV, at (-0.5, 0, 0.5). At the same settings the hybrid thus changes the gap by +0.719 eV. Those settings, with no rVV10, a lower cutoff and fewer points, take the gap from r²SCAN+rVV10+U's 2.000 to 2.013 eV, which no error bar here covers. Against the gap of the spectrum's own bands, HSE06's lies 2.7317 − 2.0002 = 0.7315 eV higher. Moving all their empty levels up by that puts their least direct gap at 2.089 + 0.732 = 2.82 eV.

These are the gaps within each spin, from the levels of those two runs.

| Spin | r²SCAN+U (eV) | HSE06 (eV) | Change |
| --- | --- | --- | --- |
| 1 | 2.094 | 2.807 | +0.713 |
| 2 | 2.208 | 2.859 | +0.651 |

For an error bar both were run again on a 2×1×1 mesh. First r²SCAN+U, then HSE06:

```
 spin component 1
 k-point     3 :      -0.5000    0.0000    0.5000
  band No.  band energies     occupation
     82      -0.7025      1.00000
     83      -0.4147      1.00000
     84       1.7029      0.00000
     85       5.2794      0.00000
 spin component 2
 k-point     1 :       0.0000    0.0000    0.0000
  band No.  band energies     occupation
     72      -0.8012      1.00000
     73      -0.6062      1.00000
     74       1.6235      0.00000
     75       1.7691      0.00000
```

```
 spin component 1
 k-point     2 :       0.5000    0.0000    0.0000
  band No.  band energies     occupation
     82      -1.1939      1.00000
     83      -0.9479      1.00000
     84       1.9727      0.00000
     85       5.4680      0.00000
 spin component 2
 k-point     1 :       0.0000    0.0000    0.0000
  band No.  band energies     occupation
     72      -1.2340      1.00000
     73      -1.0516      1.00000
     74       1.8724      0.00000
     75       2.0400      0.00000
```

Here the gaps are 1.6235 − (-0.4147) = 2.038 eV and 1.8724 − (-0.9479) = 2.820 eV, so the hybrid's change is +0.782 eV. HSE06's gaps on the two meshes differ by |2.7317 − 2.8203| = 0.0886 eV.

Heavy atoms' orbitals make up part of the band edges, so r²SCAN+U was also run with spinors and spin–orbit coupling, self-consistently on a 2×2×1 mesh with the points where the band edges lay without a U added, and with the spins along z. Without the coupling it gave edges that are already printed above. These are the edges with it, where each level holds one electron.

```
 k-point     1 :       0.0000    0.0000    0.0000
  band No.  band energies     occupation
    153      -0.6813      1.00000
    154      -0.6155      1.00000
    155      -0.5502      1.00000
    156      -0.3878      1.00000
    157       1.5904      0.00000
    158       1.6706      0.00000
    159       1.6853      0.00000
    160       1.7841      0.00000
```

The gap goes from 1.5768 − (-0.4363) = 2.013 eV to 1.5904 − (-0.3878) = 1.978 eV, a change of -0.035 eV. Added to HSE06's gap, that gives 2.70 eV. The spectrum below leaves the coupling out.

#### Which transitions are allowed

A transition's oscillator strength along an axis is f = ΔE |r|² / (ħ²/2m), with r the dipole between its two states, read from VASP's file WAVEDER. It is added up over degenerate levels, for one spin. ħ²/2m is 3.810 eV Å². Here and below, physical constants are CODATA's. V1 is the highest filled band and C1 the lowest empty one. Here a transition counts as allowed if f reaches 0.05 along some axis, as forbidden if it stays under 0.001, and as weak in between. These are the lowest at the points of the further run, among those from at most the 11 highest filled bands to at most the 7 lowest empty ones, with r²SCAN+rVV10+U's own energies.

At (0.5, 0, 0.5):

| ΔE (eV) | Spin | From | To | r² along x, y, z (Å²) | f along x | f along y | f along z | Kind |
| --- | --- | --- | --- | --- | --- | --- | --- | --- |
| 2.089 | 1 | V1 (Br p 92%) | C1 (Br p 62% and Sn s 32%) | 0.0000, 0.0000, 0.0000 | 0.0000 | 0.0000 | 0.0000 | forbidden |
| 2.228 | 2 | V1 (Br p 93%) | C1 (Br p 51%, Sn s 26% and Fe d 18%) | 0.0000, 0.0000, 0.0000 | 0.0000 | 0.0000 | 0.0000 | forbidden |
| 2.373 | 1 | V2 (Br p 89%) | C1 (Br p 62% and Sn s 32%) | 0.0000, 0.0181, 0.0772 | 0.0000 | 0.0113 | 0.0481 | weak |
| 2.373 | 2 | V1 (Br p 93%) | C2 (Fe d 89%) | 0.0522, 0.0212, 0.0590 | 0.0325 | 0.0132 | 0.0368 | weak |
| 2.400 | 2 | V1 (Br p 93%) | C3+4 (Fe d 85% and Br p 12%) | 0.0017, 0.0453, 0.0000 | 0.0011 | 0.0285 | 0.0000 | weak |
| 2.445 | 2 | V1 (Br p 93%) | C5 (Fe d 86% and Br p 13%) | 0.0460, 0.0019, 0.0066 | 0.0295 | 0.0012 | 0.0043 | weak |
| 2.451 | 2 | V1 (Br p 93%) | C6 (Fe d 83% and Br p 15%) | 0.0000, 0.0000, 0.0000 | 0.0000 | 0.0000 | 0.0000 | forbidden |
| 2.462 | 2 | V2 (Br p 98%) | C1 (Br p 51%, Sn s 26% and Fe d 18%) | 0.0000, 0.0000, 0.0000 | 0.0000 | 0.0000 | 0.0000 | forbidden |
| 2.492 | 1 | V3 (Br p 91%) | C1 (Br p 62% and Sn s 32%) | 0.0076, 0.0015, 0.2328 | 0.0050 | 0.0010 | 0.1523 | allowed |
| 2.492 | 2 | V1 (Br p 93%) | C7 (Fe d 86% and Br p 13%) | 0.0000, 0.0000, 0.0000 | 0.0000 | 0.0000 | 0.0000 | forbidden |
| 2.500 | 2 | V3 (Br p 98%) | C1 (Br p 51%, Sn s 26% and Fe d 18%) | 0.0002, 0.0022, 0.0089 | 0.0001 | 0.0014 | 0.0058 | weak |
| 2.504 | 1 | V4 (Br p 89%) | C1 (Br p 62% and Sn s 32%) | 0.0000, 0.0000, 0.0000 | 0.0000 | 0.0000 | 0.0000 | forbidden |

At (0, 0, 0.5):

| ΔE (eV) | Spin | From | To | r² along x, y, z (Å²) | f along x | f along y | f along z | Kind |
| --- | --- | --- | --- | --- | --- | --- | --- | --- |
| 2.142 | 1 | V1 (Br p 92%) | C1 (Br p 62% and Sn s 31%) | 0.0000, 0.0000, 0.0000 | 0.0000 | 0.0000 | 0.0000 | forbidden |
| 2.209 | 2 | V1 (Br p 92%) | C1 (Br p 43%, Fe d 28% and Sn s 22%) | 0.0000, 0.0000, 0.0000 | 0.0000 | 0.0000 | 0.0000 | forbidden |
| 2.313 | 2 | V1 (Br p 92%) | C2 (Fe d 89%) | 0.0000, 0.0000, 0.0000 | 0.0000 | 0.0000 | 0.0000 | forbidden |
| 2.346 | 1 | V2 (Br p 89%) | C1 (Br p 62% and Sn s 31%) | 0.0000, 0.0000, 0.0000 | 0.0000 | 0.0000 | 0.0000 | forbidden |
| 2.401 | 2 | V1 (Br p 92%) | C3 (Fe d 88% and Br p 11%) | 0.0472, 0.0227, 0.0495 | 0.0297 | 0.0143 | 0.0312 | weak |
| 2.408 | 2 | V1 (Br p 92%) | C4 (Fe d 85% and Br p 13%) | 0.0000, 0.0000, 0.0000 | 0.0000 | 0.0000 | 0.0000 | forbidden |
| 2.433 | 2 | V1 (Br p 92%) | C5 (Fe d 86% and Br p 12%) | 0.1200, 0.0006, 0.0258 | 0.0766 | 0.0004 | 0.0164 | allowed |
| 2.441 | 2 | V2 (Br p 96%) | C1 (Br p 43%, Fe d 28% and Sn s 22%) | 0.0329, 0.0009, 0.0197 | 0.0211 | 0.0006 | 0.0126 | weak |
| 2.482 | 1 | V3 (Br p 89%) | C1 (Br p 62% and Sn s 31%) | 0.0109, 0.1948, 0.0013 | 0.0071 | 0.1270 | 0.0009 | allowed |
| 2.485 | 2 | V1 (Br p 92%) | C6 (Fe d 83% and Br p 15%) | 0.0015, 0.0002, 0.0122 | 0.0010 | 0.0001 | 0.0080 | weak |
| 2.513 | 2 | V3 (Br p 99%) | C1 (Br p 43%, Fe d 28% and Sn s 22%) | 0.0000, 0.0000, 0.0000 | 0.0000 | 0.0000 | 0.0000 | forbidden |
| 2.522 | 2 | V1 (Br p 92%) | C7 (Fe d 80% and Br p 17%) | 0.0665, 0.0524, 0.0331 | 0.0440 | 0.0347 | 0.0219 | weak |

At Γ:

| ΔE (eV) | Spin | From | To | r² along x, y, z (Å²) | f along x | f along y | f along z | Kind |
| --- | --- | --- | --- | --- | --- | --- | --- | --- |
| 2.118 | 1 | V1 (Br p 92%) | C1 (Br p 61% and Sn s 31%) | 0.1252, 0.0393, 0.0086 | 0.0696 | 0.0219 | 0.0048 | allowed |
| 2.198 | 2 | V1 (Br p 92%) | C1 (Br p 45%, Fe d 27% and Sn s 23%) | 0.0018, 0.0458, 0.0060 | 0.0011 | 0.0264 | 0.0034 | weak |
| 2.263 | 1 | V2 (Br p 90%) | C1 (Br p 61% and Sn s 31%) | 0.0012, 0.0345, 1.1314 | 0.0007 | 0.0205 | 0.6722 | allowed |
| 2.308 | 2 | V1 (Br p 92%) | C2 (Fe d 92%) | 0.0000, 0.0000, 0.0000 | 0.0000 | 0.0000 | 0.0000 | forbidden |
| 2.310 | 1 | V3 (Br p 89%) | C1 (Br p 61% and Sn s 31%) | 0.3002, 0.0868, 0.0114 | 0.1820 | 0.0527 | 0.0069 | allowed |
| 2.396 | 2 | V2 (Br p 95%) | C1 (Br p 45%, Fe d 27% and Sn s 23%) | 0.0000, 0.0000, 0.0000 | 0.0000 | 0.0000 | 0.0000 | forbidden |
| 2.412 | 2 | V1 (Br p 92%) | C3 (Fe d 87% and Br p 11%) | 0.0000, 0.0000, 0.0000 | 0.0000 | 0.0000 | 0.0000 | forbidden |
| 2.417 | 1 | V4 (Br p 93%) | C1 (Br p 61% and Sn s 31%) | 0.0000, 0.0000, 0.0000 | 0.0000 | 0.0000 | 0.0000 | forbidden |
| 2.421 | 2 | V1 (Br p 92%) | C4 (Fe d 87% and Br p 11%) | 0.1556, 0.0054, 0.0524 | 0.0989 | 0.0035 | 0.0333 | allowed |
| 2.429 | 2 | V1 (Br p 92%) | C5 (Fe d 81% and Br p 16%) | 0.0069, 0.0026, 0.0114 | 0.0044 | 0.0017 | 0.0073 | weak |
| 2.485 | 2 | V1 (Br p 92%) | C6 (Fe d 82% and Br p 16%) | 0.0166, 0.0041, 0.0009 | 0.0108 | 0.0027 | 0.0006 | weak |
| 2.505 | 2 | V2 (Br p 95%) | C2 (Fe d 92%) | 0.0092, 0.1046, 0.1424 | 0.0060 | 0.0688 | 0.0936 | allowed |

The lowest transition, at (0.5, 0, 0.5), goes from Br p 92% to Br p 62% and Sn s 32%. It is forbidden. The lowest allowed one at the points listed lies 0.029 eV higher, at Γ.

#### The spectrum

These are rows of VASP's imaginary part, every 0.1 eV and then every 0.5, on the 4×4×2 mesh, from just under the gap, before any shift.

```
  frequency dependent IMAGINARY DIELECTRIC FUNCTION (independent particle, no local field effects) density-density
     E(ev)      X         Y         Z        XY        YZ        ZX
    1.800000    0.000000    0.000000    0.000000    0.000000    0.000000    0.000000
    1.900000    0.000000    0.000000    0.000000    0.000000    0.000000    0.000000
    2.000000    0.000000    0.000000    0.000000    0.000000    0.000000    0.000000
    2.100000    0.000058    0.000181    0.000272   -0.000074    0.000093   -0.000098
    2.200000    0.037494    0.019029    0.039863   -0.013787    0.002395   -0.001472
    2.300000    0.087521    0.034813    0.151558   -0.012736   -0.013488    0.039606
    2.400000    0.612080    0.191442    0.890321    0.174574    0.022931    0.278428
    2.500000    1.354483    0.585750    1.347154    0.065133   -0.122992    0.364411
    2.600000    1.914266    1.348758    2.557830    0.153704   -0.422673    0.194135
    2.700000    2.541229    1.826852    3.549099   -0.169573    0.342792    0.560081
    2.800000    2.805464    2.157249    4.512690    0.193678    0.803145    0.420284
    2.900000    3.292043    2.371113    3.615700   -0.078877    0.530492    0.577830
    3.000000    2.786845    2.486507    3.184093   -0.066389    0.638311    0.368087
    3.100000    2.581760    2.023313    2.449035   -0.246510    0.284921    0.421507
    3.200000    2.285674    1.618928    1.916312   -0.221422    0.332636    0.329899
    3.300000    1.986283    1.200460    1.515186   -0.095226    0.107871    0.247096
    3.400000    1.963326    1.183869    1.394563   -0.173974    0.014554    0.044404
    3.500000    1.654628    1.060636    1.518776   -0.090776    0.170051    0.060480
    3.600000    1.623140    1.146996    1.668881    0.000277    0.292792    0.168068
    3.700000    1.710719    1.041303    1.318740    0.075551    0.295969   -0.020138
    3.800000    1.952276    0.882989    1.393569    0.030146    0.125385    0.004155
    3.900000    1.810785    1.027954    1.706820    0.203645    0.231003    0.094124
    4.000000    1.635443    1.001044    1.462078    0.044423    0.123375    0.024122
    4.100000    1.187270    0.942050    1.150906    0.108236    0.124209    0.072708
    4.200000    1.077452    1.071425    1.085039    0.074365    0.055746   -0.031968
    4.300000    1.131474    1.033475    1.229875   -0.051055    0.107405   -0.065759
    4.400000    1.070072    1.020521    1.146558   -0.123000    0.154500   -0.085508
    4.500000    1.101880    1.224055    1.292863   -0.177142    0.118132   -0.101275
    4.600000    0.887347    1.214986    1.213394   -0.043486    0.012456   -0.069605
    4.700000    1.209906    0.902424    1.056741   -0.108893    0.012767   -0.023923
    4.800000    1.058583    0.963519    0.979253    0.000566    0.100829   -0.127378
    4.900000    0.935279    0.933259    0.792767    0.094808    0.045922    0.032204
    5.000000    0.755026    0.954582    0.674615    0.100857    0.177308    0.009005
    5.100000    0.516135    0.535787    0.471587    0.034129    0.140088   -0.031500
    5.200000    0.440119    0.250450    0.249449    0.021776    0.048807   -0.034638
    5.300000    0.144881    0.170329    0.099340   -0.011382    0.012737   -0.005269
    5.400000    0.182198    0.079762    0.087688   -0.029421    0.006501    0.041387
    5.500000    0.928675    0.749339    0.674995   -0.360218    0.097687    0.038294
    5.600000    2.229456    2.029369    1.586970   -0.321724    0.168716    0.306849
    5.700000    2.908882    2.713128    1.949725    0.305884   -0.008364    0.051596
    5.800000    3.502414    3.493878    3.334334    0.574313   -0.105767   -0.059082
    5.900000    3.967451    3.759762    3.508224   -0.203533   -0.131257    0.106469
    6.000000    1.557636    1.884364    1.632837   -0.264147    0.076039    0.094283
    6.100000    1.471102    1.547411    1.902212   -0.090472    0.074606   -0.008223
    6.200000    1.402826    1.330927    2.557598   -0.072361    0.047166   -0.311070
    6.300000    1.254157    1.249435    2.125409   -0.116467    0.085185   -0.005629
    6.400000    1.814271    1.415381    2.457567    0.072403    0.111628    0.078977
    6.500000    2.206744    1.674520    2.356865    0.162522    0.182289    0.027918
    6.600000    2.391319    1.901898    2.009236    0.269764    0.085174   -0.044199
    6.700000    2.676985    2.296118    2.171902    0.246980    0.011027    0.007771
    6.800000    2.745364    2.597064    2.425903    0.219345   -0.066684   -0.104519
    6.900000    2.819196    3.103348    2.898802    0.126649    0.145571   -0.095065
    7.000000    3.358006    3.294753    2.998265   -0.027347    0.272849   -0.123694
    7.100000    3.845887    3.190799    2.893162    0.096396    0.362362    0.187319
    7.200000    4.142411    3.047185    3.764537   -0.128265    0.497206    0.101480
    7.300000    3.633478    2.740908    3.853431   -0.208441    0.147683   -0.338473
    7.400000    3.591061    3.279765    3.636617   -0.129171    0.155064   -0.088376
    7.500000    2.951404    2.709930    2.940932   -0.154607    0.092735    0.114587
    7.600000    2.862069    2.878728    2.896514   -0.056103    0.011246    0.153664
    7.700000    2.860293    2.988244    3.153822   -0.046468   -0.008237    0.097113
    7.800000    2.928597    2.793030    3.414510   -0.010873   -0.164408    0.148146
    7.900000    2.962407    3.027375    3.390825   -0.022125   -0.053432    0.134826
    8.000000    2.980256    3.097850    3.332570    0.011463    0.000760    0.048218
    8.100000    3.429567    3.300094    3.360301    0.192496    0.063033    0.030709
    8.200000    3.493907    3.454403    3.440039    0.041283   -0.079257   -0.217849
    8.300000    3.733972    3.720560    3.529145    0.050293   -0.405179   -0.141261
    8.400000    3.761348    4.025367    3.608685    0.088267   -0.524899   -0.024822
    8.500000    3.634120    4.317780    3.938028    0.022689   -0.531578   -0.161890
    8.600000    3.721946    4.483942    4.090936   -0.061006   -0.388142   -0.130400
    8.700000    3.872477    4.365989    4.273183   -0.006794   -0.265445   -0.169843
    8.800000    3.841692    4.368137    4.421286    0.052042   -0.151610    0.085505
    8.900000    4.097007    4.656705    4.817114   -0.044362    0.027282    0.112234
    9.000000    4.404756    4.711867    4.534792    0.007601    0.104476   -0.101581
    9.100000    4.945308    4.888240    4.458031   -0.154970    0.095531   -0.245163
    9.200000    5.124216    5.098089    4.504307    0.034720   -0.001535   -0.324709
    9.300000    5.055493    5.108323    4.445441    0.128646    0.015390   -0.106400
    9.400000    5.089656    5.416265    4.710851    0.093867   -0.044904    0.055713
    9.500000    5.470667    5.515039    4.932144    0.099299    0.098515   -0.028362
    9.600000    5.369503    5.306169    4.807087   -0.178666    0.123264   -0.037789
    9.700000    5.355259    5.271028    4.667100   -0.065197    0.102762    0.088546
    9.800000    5.374377    5.255785    4.526649   -0.020349    0.078623    0.197225
    9.900000    5.115190    5.245163    4.807021   -0.345628    0.165184    0.125716
   10.000000    5.174596    4.941066    4.963192   -0.288173    0.101226   -0.022577
   10.100000    5.200303    4.410619    4.577237   -0.191377    0.087557    0.086818
   10.200000    5.184636    4.678170    4.767560   -0.189144    0.166645    0.304503
   10.300000    5.020903    4.903186    5.072871    0.009488    0.087460    0.472106
   10.400000    4.868206    4.910228    4.698066    0.133737    0.064581    0.423527
   10.500000    4.656070    4.421934    4.666449    0.191674    0.031264    0.162866
   10.600000    4.463411    4.608473    4.272298    0.099570    0.216730    0.222758
   10.700000    4.497266    4.726233    4.084080    0.054124    0.288314    0.089430
   10.800000    4.263088    4.997304    4.201215   -0.080498    0.242847    0.095219
   10.900000    4.101193    4.447805    4.155905   -0.001390    0.269821    0.032530
   11.000000    3.750275    3.907009    3.942328    0.194109    0.156060    0.160324
   11.100000    3.608961    3.883661    3.685035   -0.004315    0.076795    0.149266
   11.200000    3.522519    3.651362    3.607434    0.030962    0.050002    0.227667
   11.300000    3.443871    3.586751    3.702314    0.081490    0.083417    0.097117
   11.400000    3.299690    3.276081    3.385363    0.025401    0.042930    0.047714
   11.500000    3.305221    3.361351    3.282046   -0.140281    0.064831    0.115264
   11.600000    3.126511    3.301576    3.290843   -0.083913    0.041402    0.105939
   11.700000    2.952368    2.978814    3.188853   -0.025921    0.032141    0.096861
   11.800000    2.844342    2.756208    3.113078   -0.033496    0.033392    0.093022
   11.900000    3.033084    2.922332    2.924785   -0.035015    0.006789   -0.040015
   12.000000    2.778352    2.880527    2.717298   -0.035035   -0.037963    0.024296
   12.500000    2.424206    2.427617    2.433784    0.064709   -0.019515   -0.064679
   13.000000    1.998843    1.989788    1.810426   -0.025282   -0.083964   -0.037707
   13.500000    1.584660    1.645557    1.580226   -0.057035   -0.087417   -0.025048
   14.000000    1.369870    1.311145    1.327715    0.043279   -0.020534   -0.001738
   14.500000    1.076230    1.209007    1.150372   -0.039831   -0.060266   -0.000924
   15.000000    1.012001    1.125753    1.084983    0.039787   -0.023795   -0.033781
   15.500000    0.901064    0.961505    0.961680   -0.002019   -0.016661   -0.013526
   16.000000    0.852948    0.906237    0.929723   -0.016923   -0.018228   -0.037899
   16.500000    0.865409    0.856683    0.947227    0.015755   -0.013485   -0.009281
   17.000000    0.734948    0.693557    0.754826    0.008676   -0.007129   -0.041942
   17.500000    0.669235    0.673497    0.693219   -0.017115   -0.017457    0.008008
   18.000000    0.617800    0.621131    0.656200   -0.015269   -0.013857   -0.014887
   18.500000    0.558171    0.602470    0.633475    0.018380   -0.014580   -0.010811
   19.000000    0.526738    0.530989    0.546689   -0.007601   -0.012138   -0.008521
   19.500000    0.548665    0.490390    0.527468   -0.018053   -0.006853   -0.026343
   20.000000    0.474567    0.457910    0.496880    0.009753   -0.016030   -0.003418
   20.500000    0.418580    0.429525    0.417377   -0.004420   -0.006663    0.008134
   21.000000    0.400762    0.380516    0.365793    0.008631    0.002311   -0.007651
   21.500000    0.359468    0.386379    0.352123    0.000252   -0.015411   -0.009032
   22.000000    0.308417    0.336044    0.330698   -0.017951   -0.000867    0.001036
   22.500000    0.282527    0.282871    0.267713    0.006846    0.002176   -0.002343
   23.000000    0.265390    0.249526    0.240642    0.000546    0.000804    0.001739
   23.500000    0.241638    0.237658    0.237516    0.005059   -0.004876   -0.000251
   24.000000    0.209586    0.208289    0.217113    0.000784   -0.000125   -0.000376
```

Every transition under 30 eV was moved up by the 0.732 eV that brings the gap to HSE06's, with its dipole kept, and ε₁ was found again. That takes the mean static permittivity from 4.00 to 3.70, with principal values from 3.53 to 3.86.

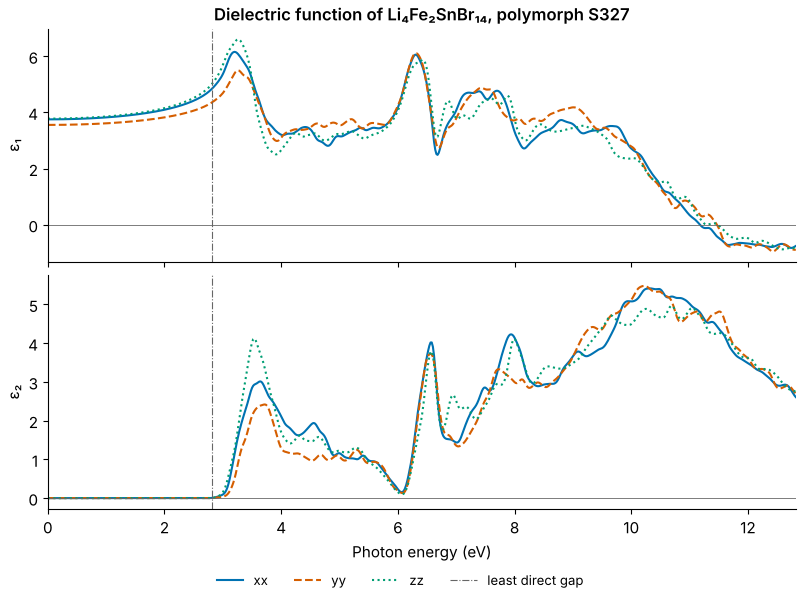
The real (top) and imaginary (bottom) diagonal parts of the dielectric tensor from independent transitions in r²SCAN+rVV10+U, moved up by 0.73 eV to HSE06's gap, smoothed by 0.05 eV.

The table gives the tensor that results, in the axes above, each value as a mean over 0.02 eV. The complex index is n + ik = √ε, the absorption coefficient is α = 4πk/λ, and the reflectance face on is |(√ε − 1)/(√ε + 1)|². In the table n, k and α are those of the mean of the tensor's diagonal, and R is the mean over its three principal polarisations.

| Energy (eV) | ε₁ xx | ε₁ yy | ε₁ zz | ε₁ xy | ε₁ xz | ε₁ yz | ε₂ xx | ε₂ yy | ε₂ zz | ε₂ xy | ε₂ xz | ε₂ yz | n | k | α (1/µm) | R (%) |
| --- | --- | --- | --- | --- | --- | --- | --- | --- | --- | --- | --- | --- | --- | --- | --- | --- |
| 0.0 | 3.75 | 3.56 | 3.78 | 0.00 | 0.08 | 0.08 | 0.00 | 0.00 | 0.00 | 0.00 | 0.00 | 0.00 | 1.922 | 0.000 | 0.00 | 10.0 |
| 0.5 | 3.77 | 3.57 | 3.80 | 0.00 | 0.08 | 0.08 | 0.00 | 0.00 | 0.00 | 0.00 | 0.00 | 0.00 | 1.927 | 0.000 | 0.00 | 10.0 |
| 1.0 | 3.82 | 3.61 | 3.85 | 0.00 | 0.08 | 0.08 | 0.00 | 0.00 | 0.00 | 0.00 | 0.00 | 0.00 | 1.940 | 0.000 | 0.00 | 10.2 |
| 1.5 | 3.92 | 3.69 | 3.96 | 0.00 | 0.09 | 0.09 | 0.00 | 0.00 | 0.00 | 0.00 | 0.00 | 0.00 | 1.964 | 0.000 | 0.00 | 10.6 |
| 1.9 | 4.05 | 3.79 | 4.10 | -0.01 | 0.11 | 0.10 | 0.00 | 0.00 | 0.00 | 0.00 | 0.00 | 0.00 | 1.996 | 0.000 | 0.00 | 11.0 |
| 2.0 | 4.10 | 3.82 | 4.15 | -0.01 | 0.11 | 0.10 | 0.00 | 0.00 | 0.00 | 0.00 | 0.00 | 0.00 | 2.006 | 0.000 | 0.00 | 11.2 |
| 2.1 | 4.14 | 3.86 | 4.20 | -0.01 | 0.12 | 0.10 | 0.00 | 0.00 | 0.00 | 0.00 | 0.00 | 0.00 | 2.017 | 0.000 | 0.00 | 11.4 |
| 2.2 | 4.20 | 3.90 | 4.26 | -0.01 | 0.12 | 0.10 | 0.00 | 0.00 | 0.00 | 0.00 | 0.00 | 0.00 | 2.030 | 0.000 | 0.00 | 11.5 |
| 2.3 | 4.26 | 3.95 | 4.33 | -0.01 | 0.13 | 0.11 | 0.00 | 0.00 | 0.00 | 0.00 | 0.00 | 0.00 | 2.045 | 0.000 | 0.00 | 11.8 |
| 2.4 | 4.33 | 4.00 | 4.42 | -0.01 | 0.14 | 0.11 | 0.00 | 0.00 | 0.00 | 0.00 | 0.00 | 0.00 | 2.061 | 0.000 | 0.00 | 12.0 |
| 2.5 | 4.42 | 4.06 | 4.51 | -0.01 | 0.15 | 0.12 | 0.00 | 0.00 | 0.00 | 0.00 | 0.00 | 0.00 | 2.081 | 0.000 | 0.00 | 12.3 |
| 2.6 | 4.52 | 4.13 | 4.63 | -0.01 | 0.17 | 0.12 | 0.00 | 0.00 | 0.00 | 0.00 | 0.00 | 0.00 | 2.104 | 0.000 | 0.00 | 12.6 |
| 2.7 | 4.64 | 4.22 | 4.78 | 0.00 | 0.19 | 0.13 | 0.00 | 0.00 | 0.00 | 0.00 | 0.00 | 0.00 | 2.132 | 0.000 | 0.00 | 13.0 |
| 2.8 | 4.81 | 4.33 | 4.97 | -0.01 | 0.21 | 0.13 | 0.00 | 0.00 | 0.00 | 0.00 | 0.00 | 0.00 | 2.169 | 0.000 | 0.00 | 13.6 |
| 2.9 | 5.03 | 4.48 | 5.25 | 0.00 | 0.26 | 0.14 | 0.03 | 0.01 | 0.03 | -0.01 | -0.01 | 0.00 | 2.218 | 0.005 | 0.16 | 14.3 |
| 3.0 | 5.32 | 4.67 | 5.64 | 0.03 | 0.32 | 0.13 | 0.09 | 0.03 | 0.11 | -0.02 | 0.04 | -0.01 | 2.282 | 0.016 | 0.50 | 15.2 |
| 3.1 | 5.97 | 5.02 | 6.28 | 0.11 | 0.48 | 0.17 | 0.27 | 0.10 | 0.58 | 0.05 | 0.13 | -0.03 | 2.399 | 0.066 | 2.07 | 16.9 |
| 3.2 | 6.21 | 5.40 | 6.45 | -0.13 | 0.34 | 0.03 | 1.14 | 0.46 | 1.20 | 0.12 | 0.34 | -0.02 | 2.461 | 0.189 | 6.14 | 18.0 |
| 3.3 | 5.91 | 5.51 | 6.62 | 0.08 | 0.11 | 0.34 | 1.78 | 1.35 | 2.41 | -0.10 | 0.34 | -0.61 | 2.481 | 0.372 | 12.45 | 19.1 |
| 3.4 | 5.70 | 5.35 | 6.32 | -0.19 | 0.35 | 0.92 | 2.28 | 1.43 | 3.21 | -0.04 | 0.18 | -0.05 | 2.451 | 0.470 | 16.20 | 19.1 |
| 3.5 | 5.24 | 4.96 | 5.46 | 0.01 | 0.26 | 0.70 | 3.29 | 2.29 | 4.46 | -0.05 | 0.70 | 0.38 | 2.389 | 0.700 | 24.85 | 20.1 |
| 3.6 | 4.68 | 4.48 | 3.71 | -0.26 | 0.04 | 0.19 | 2.80 | 2.43 | 3.71 | -0.02 | 0.46 | 0.44 | 2.181 | 0.683 | 24.94 | 17.8 |
| 3.7 | 3.88 | 3.97 | 3.00 | -0.18 | -0.23 | 0.06 | 2.89 | 2.38 | 3.53 | -0.07 | 0.62 | 0.75 | 2.034 | 0.721 | 27.04 | 16.7 |
| 3.8 | 3.63 | 3.21 | 2.55 | -0.13 | -0.25 | -0.15 | 2.44 | 2.26 | 2.62 | -0.20 | 0.43 | 0.41 | 1.884 | 0.648 | 24.94 | 14.1 |
| 3.9 | 3.29 | 2.95 | 2.33 | -0.05 | -0.30 | -0.14 | 2.35 | 1.77 | 2.24 | -0.19 | 0.31 | 0.37 | 1.790 | 0.592 | 23.38 | 12.3 |
| 4.0 | 3.16 | 3.11 | 2.63 | 0.06 | -0.31 | -0.16 | 2.15 | 1.16 | 1.61 | -0.15 | 0.25 | 0.11 | 1.782 | 0.460 | 18.66 | 10.5 |
| 4.1 | 3.34 | 3.33 | 2.90 | 0.02 | -0.30 | -0.08 | 1.82 | 1.21 | 1.44 | -0.10 | 0.05 | 0.08 | 1.832 | 0.407 | 16.90 | 10.5 |
| 4.2 | 3.24 | 3.40 | 3.30 | 0.11 | -0.21 | 0.16 | 1.69 | 1.16 | 1.46 | -0.09 | 0.10 | 0.11 | 1.860 | 0.385 | 16.41 | 10.7 |
| 4.3 | 3.41 | 3.39 | 3.37 | 0.21 | -0.11 | 0.09 | 1.56 | 1.18 | 1.75 | -0.10 | 0.08 | 0.32 | 1.884 | 0.398 | 17.34 | 11.1 |
| 4.4 | 3.47 | 3.39 | 3.11 | 0.18 | -0.24 | -0.03 | 1.66 | 1.06 | 1.41 | 0.01 | 0.11 | 0.31 | 1.861 | 0.370 | 16.52 | 10.6 |
| 4.5 | 3.44 | 3.41 | 3.12 | 0.04 | -0.13 | -0.16 | 1.76 | 0.88 | 1.42 | 0.09 | 0.07 | 0.13 | 1.859 | 0.364 | 16.59 | 10.6 |
| 4.6 | 3.02 | 3.61 | 3.38 | 0.11 | -0.10 | 0.01 | 2.02 | 1.00 | 1.62 | 0.20 | 0.19 | 0.16 | 1.872 | 0.413 | 19.27 | 11.3 |
| 4.7 | 3.01 | 3.40 | 3.00 | -0.05 | -0.16 | -0.20 | 1.78 | 1.21 | 1.59 | 0.11 | 0.13 | 0.29 | 1.820 | 0.420 | 19.98 | 10.7 |
| 4.8 | 2.74 | 3.56 | 3.03 | 0.01 | -0.16 | -0.14 | 1.42 | 0.92 | 1.28 | 0.13 | 0.17 | 0.14 | 1.795 | 0.337 | 16.38 | 9.6 |
| 4.9 | 3.04 | 3.63 | 3.13 | -0.05 | -0.26 | -0.10 | 0.93 | 1.04 | 1.11 | 0.04 | 0.02 | 0.00 | 1.830 | 0.281 | 13.94 | 9.5 |
| 5.0 | 3.12 | 3.46 | 3.16 | -0.16 | -0.23 | -0.09 | 1.24 | 1.08 | 1.23 | 0.05 | -0.04 | 0.13 | 1.831 | 0.323 | 16.36 | 9.8 |
| 5.1 | 3.26 | 3.71 | 3.30 | -0.15 | -0.13 | -0.04 | 1.03 | 0.95 | 1.21 | -0.08 | -0.10 | 0.10 | 1.871 | 0.285 | 14.74 | 10.1 |
| 5.2 | 3.38 | 3.84 | 3.40 | -0.11 | -0.09 | -0.13 | 0.99 | 1.06 | 1.21 | -0.12 | -0.14 | 0.10 | 1.903 | 0.285 | 15.02 | 10.6 |
| 5.3 | 3.35 | 3.58 | 3.17 | 0.06 | -0.08 | -0.07 | 0.93 | 1.28 | 1.28 | -0.10 | -0.03 | -0.06 | 1.862 | 0.313 | 16.83 | 10.2 |
| 5.4 | 3.47 | 3.34 | 3.02 | 0.10 | -0.07 | -0.09 | 1.26 | 1.03 | 1.23 | -0.24 | -0.06 | 0.08 | 1.839 | 0.320 | 17.49 | 9.9 |
| 5.5 | 3.44 | 3.66 | 3.19 | 0.07 | -0.06 | 0.04 | 0.91 | 0.90 | 0.93 | 0.02 | -0.14 | 0.05 | 1.869 | 0.245 | 13.64 | 9.8 |
| 5.6 | 3.47 | 3.62 | 3.23 | 0.17 | 0.08 | -0.05 | 0.96 | 0.96 | 0.88 | -0.04 | -0.07 | 0.09 | 1.871 | 0.250 | 14.17 | 9.9 |
| 5.7 | 3.37 | 3.59 | 3.29 | 0.04 | 0.04 | 0.06 | 0.76 | 0.83 | 0.70 | 0.09 | -0.06 | 0.02 | 1.860 | 0.205 | 11.85 | 9.5 |
| 5.8 | 3.53 | 3.53 | 3.46 | -0.02 | -0.02 | -0.05 | 0.64 | 0.64 | 0.51 | 0.02 | -0.04 | 0.16 | 1.879 | 0.159 | 9.33 | 9.6 |
| 5.9 | 3.82 | 3.79 | 3.65 | -0.03 | 0.02 | -0.12 | 0.40 | 0.29 | 0.29 | 0.03 | -0.03 | 0.07 | 1.939 | 0.085 | 5.06 | 10.3 |
| 6.0 | 4.12 | 4.23 | 4.03 | -0.06 | 0.04 | -0.09 | 0.21 | 0.20 | 0.15 | 0.00 | -0.01 | 0.03 | 2.032 | 0.045 | 2.77 | 11.6 |
| 6.1 | 4.85 | 4.79 | 4.63 | -0.10 | 0.06 | -0.03 | 0.09 | 0.06 | 0.05 | 0.00 | 0.01 | 0.00 | 2.181 | 0.015 | 0.92 | 13.8 |
| 6.2 | 5.72 | 5.73 | 5.43 | -0.15 | 0.04 | 0.05 | 0.86 | 0.60 | 0.53 | -0.37 | 0.09 | 0.00 | 2.376 | 0.140 | 8.78 | 16.8 |
| 6.3 | 6.35 | 6.28 | 5.81 | 0.18 | 0.14 | -0.02 | 1.79 | 1.67 | 1.27 | -0.34 | 0.23 | 0.17 | 2.499 | 0.316 | 20.17 | 19.0 |
| 6.4 | 5.71 | 5.81 | 5.73 | 0.48 | -0.17 | -0.20 | 2.80 | 2.80 | 1.88 | 0.15 | 0.17 | 0.16 | 2.451 | 0.509 | 33.00 | 19.5 |
| 6.5 | 4.88 | 4.75 | 5.63 | 0.25 | -0.18 | -0.07 | 3.86 | 4.01 | 3.54 | 0.67 | 0.00 | 0.04 | 2.391 | 0.796 | 52.42 | 21.2 |
| 6.6 | 3.02 | 3.63 | 3.52 | -0.52 | -0.08 | -0.08 | 4.73 | 4.17 | 4.42 | 0.46 | -0.19 | -0.05 | 2.119 | 1.048 | 70.11 | 21.9 |
| 6.7 | 2.38 | 2.51 | 3.11 | -0.11 | -0.06 | 0.05 | 1.85 | 2.35 | 1.81 | -0.31 | 0.05 | 0.06 | 1.732 | 0.577 | 39.21 | 11.3 |
| 6.8 | 3.35 | 3.26 | 4.28 | 0.03 | -0.32 | 0.00 | 1.54 | 1.58 | 1.70 | -0.09 | 0.18 | 0.06 | 1.949 | 0.411 | 28.36 | 12.1 |
| 6.9 | 3.73 | 3.39 | 4.42 | 0.08 | -0.15 | -0.06 | 1.60 | 1.75 | 2.83 | -0.15 | -0.37 | 0.03 | 2.026 | 0.509 | 35.58 | 13.9 |
| 7.0 | 3.96 | 3.75 | 3.48 | 0.17 | 0.34 | 0.07 | 1.43 | 1.30 | 2.48 | -0.15 | -0.27 | 0.07 | 1.981 | 0.439 | 31.14 | 13.0 |
| 7.1 | 4.63 | 4.19 | 3.98 | 0.28 | 0.07 | 0.07 | 1.64 | 1.39 | 2.28 | 0.02 | 0.09 | 0.03 | 2.108 | 0.419 | 30.18 | 14.4 |
| 7.2 | 4.73 | 4.52 | 3.81 | 0.19 | 0.04 | 0.00 | 2.00 | 1.56 | 2.42 | 0.14 | -0.07 | 0.18 | 2.138 | 0.466 | 34.01 | 15.2 |
| 7.3 | 4.65 | 4.70 | 3.86 | 0.13 | -0.01 | -0.04 | 2.28 | 1.84 | 2.00 | 0.26 | -0.07 | 0.07 | 2.151 | 0.474 | 35.06 | 15.3 |
| 7.4 | 4.82 | 4.91 | 4.29 | 0.00 | 0.06 | -0.03 | 2.60 | 2.13 | 2.10 | 0.28 | 0.00 | 0.04 | 2.222 | 0.512 | 38.42 | 16.5 |
| 7.5 | 4.35 | 4.78 | 4.39 | -0.08 | -0.12 | -0.01 | 3.03 | 2.57 | 2.41 | 0.19 | 0.05 | 0.03 | 2.207 | 0.605 | 46.00 | 17.2 |
| 7.6 | 4.68 | 4.93 | 4.61 | -0.20 | 0.05 | 0.18 | 2.75 | 2.82 | 2.65 | 0.16 | -0.14 | 0.10 | 2.260 | 0.606 | 46.67 | 17.8 |
| 7.7 | 4.81 | 4.31 | 4.33 | -0.14 | 0.14 | 0.18 | 3.21 | 3.41 | 3.04 | -0.02 | -0.13 | 0.27 | 2.236 | 0.720 | 56.18 | 18.6 |
| 7.8 | 4.49 | 3.91 | 4.32 | -0.12 | 0.26 | 0.02 | 3.85 | 3.33 | 2.84 | 0.16 | 0.16 | 0.40 | 2.196 | 0.761 | 60.14 | 18.6 |
| 7.9 | 4.06 | 3.83 | 4.75 | -0.23 | -0.02 | -0.11 | 4.43 | 3.19 | 3.58 | 0.11 | 0.39 | 0.63 | 2.219 | 0.842 | 67.42 | 19.9 |
| 8.0 | 3.14 | 3.62 | 3.55 | -0.25 | -0.26 | -0.42 | 4.53 | 3.09 | 4.59 | 0.09 | 0.22 | 0.42 | 2.093 | 0.972 | 78.84 | 20.6 |
| 8.1 | 2.74 | 3.88 | 3.18 | 0.02 | 0.10 | -0.27 | 4.02 | 3.10 | 3.73 | -0.33 | 0.02 | 0.07 | 2.017 | 0.897 | 73.64 | 18.8 |
| 8.2 | 2.74 | 3.53 | 2.90 | -0.05 | 0.15 | -0.34 | 3.12 | 2.78 | 3.23 | -0.15 | 0.09 | 0.04 | 1.920 | 0.792 | 65.85 | 16.3 |
| 8.3 | 2.94 | 3.77 | 3.29 | 0.09 | 0.03 | -0.30 | 3.03 | 2.88 | 2.92 | -0.13 | 0.19 | 0.02 | 1.972 | 0.746 | 62.75 | 16.1 |
| 8.4 | 3.18 | 3.71 | 3.56 | 0.02 | -0.04 | -0.32 | 2.87 | 3.07 | 3.11 | -0.01 | 0.13 | 0.04 | 2.012 | 0.750 | 63.82 | 16.5 |
| 8.5 | 3.31 | 3.68 | 3.56 | 0.10 | -0.07 | -0.28 | 2.98 | 2.87 | 3.43 | -0.11 | 0.17 | -0.19 | 2.026 | 0.764 | 65.83 | 16.8 |
| 8.6 | 3.41 | 3.98 | 3.37 | 0.06 | -0.07 | -0.12 | 2.99 | 2.92 | 3.41 | 0.01 | 0.08 | -0.12 | 2.041 | 0.761 | 66.35 | 17.0 |
| 8.7 | 3.56 | 4.01 | 3.31 | 0.11 | -0.17 | -0.16 | 2.92 | 3.04 | 3.36 | -0.02 | 0.08 | -0.01 | 2.050 | 0.758 | 66.85 | 17.1 |
| 8.8 | 3.83 | 4.11 | 3.35 | 0.12 | -0.19 | -0.23 | 3.27 | 3.22 | 3.35 | 0.16 | 0.04 | 0.07 | 2.092 | 0.784 | 69.94 | 17.8 |
| 8.9 | 3.64 | 4.13 | 3.43 | -0.09 | -0.22 | -0.39 | 3.44 | 3.39 | 3.38 | 0.12 | -0.16 | -0.05 | 2.096 | 0.812 | 73.27 | 18.2 |
| 9.0 | 3.61 | 4.19 | 3.45 | -0.02 | -0.02 | -0.47 | 3.64 | 3.63 | 3.47 | 0.03 | -0.16 | -0.29 | 2.113 | 0.847 | 77.29 | 18.8 |
| 9.1 | 3.31 | 4.11 | 3.47 | -0.03 | -0.01 | -0.22 | 3.83 | 3.97 | 3.56 | 0.10 | -0.02 | -0.53 | 2.106 | 0.898 | 82.86 | 19.4 |
| 9.2 | 3.23 | 3.93 | 3.55 | -0.06 | -0.08 | -0.01 | 3.60 | 4.27 | 3.83 | 0.01 | -0.15 | -0.54 | 2.104 | 0.926 | 86.36 | 19.7 |
| 9.3 | 3.35 | 3.70 | 3.46 | -0.09 | 0.01 | 0.20 | 3.71 | 4.45 | 4.01 | -0.01 | -0.15 | -0.44 | 2.105 | 0.964 | 90.85 | 20.3 |
| 9.4 | 3.38 | 3.40 | 3.36 | -0.01 | 0.06 | 0.27 | 3.79 | 4.40 | 4.19 | 0.00 | -0.19 | -0.32 | 2.088 | 0.989 | 94.22 | 20.6 |
| 9.5 | 3.34 | 3.46 | 3.17 | -0.01 | 0.20 | 0.32 | 3.81 | 4.26 | 4.37 | 0.05 | 0.03 | -0.15 | 2.078 | 0.997 | 96.05 | 20.7 |
| 9.6 | 3.49 | 3.39 | 3.08 | -0.10 | 0.00 | 0.34 | 4.06 | 4.63 | 4.67 | 0.03 | 0.13 | -0.01 | 2.106 | 1.057 | 102.82 | 21.8 |
| 9.7 | 3.47 | 3.10 | 2.50 | -0.04 | -0.15 | 0.22 | 4.36 | 4.78 | 4.65 | -0.03 | -0.06 | 0.11 | 2.065 | 1.113 | 109.43 | 22.4 |
| 9.8 | 3.49 | 3.09 | 2.37 | -0.11 | -0.12 | 0.11 | 4.79 | 4.84 | 4.52 | -0.10 | -0.18 | 0.11 | 2.069 | 1.140 | 113.26 | 22.9 |
| 9.9 | 3.01 | 2.97 | 2.38 | 0.10 | 0.07 | 0.05 | 5.10 | 4.91 | 4.45 | -0.05 | -0.33 | 0.04 | 2.044 | 1.179 | 118.34 | 23.3 |
| 10.0 | 2.69 | 2.76 | 2.34 | 0.04 | 0.28 | 0.10 | 5.06 | 5.04 | 4.44 | 0.11 | -0.16 | 0.03 | 2.012 | 1.204 | 122.05 | 23.5 |
| 10.1 | 2.55 | 2.54 | 2.33 | -0.08 | 0.22 | 0.10 | 5.13 | 5.47 | 4.71 | 0.15 | 0.06 | -0.05 | 2.017 | 1.264 | 129.44 | 24.6 |
| 10.2 | 2.40 | 2.16 | 2.10 | -0.19 | 0.14 | 0.19 | 5.43 | 5.51 | 4.90 | 0.14 | -0.04 | 0.04 | 1.993 | 1.324 | 136.86 | 25.6 |
| 10.3 | 2.00 | 1.74 | 1.77 | -0.22 | 0.20 | 0.13 | 5.42 | 5.47 | 4.92 | -0.15 | -0.08 | 0.12 | 1.926 | 1.368 | 142.78 | 26.2 |
| 10.4 | 1.67 | 1.56 | 1.56 | -0.06 | 0.26 | 0.06 | 5.37 | 5.30 | 4.71 | -0.10 | 0.06 | 0.13 | 1.867 | 1.373 | 144.78 | 26.1 |
| 10.5 | 1.41 | 1.28 | 1.45 | -0.12 | 0.20 | 0.05 | 5.55 | 5.48 | 4.76 | -0.06 | 0.14 | 0.14 | 1.847 | 1.425 | 151.67 | 27.1 |
| 10.6 | 1.17 | 1.10 | 1.63 | -0.18 | 0.12 | 0.13 | 5.09 | 5.18 | 4.72 | -0.28 | 0.11 | 0.10 | 1.798 | 1.389 | 149.26 | 26.3 |
| 10.7 | 1.06 | 0.66 | 1.20 | -0.01 | 0.12 | 0.01 | 5.30 | 5.17 | 5.13 | -0.29 | -0.02 | 0.11 | 1.770 | 1.469 | 159.33 | 28.0 |
| 10.8 | 0.88 | 0.58 | 0.87 | 0.14 | 0.19 | 0.04 | 5.16 | 4.47 | 4.61 | -0.24 | 0.14 | 0.08 | 1.671 | 1.420 | 155.48 | 27.0 |
| 10.9 | 0.60 | 0.89 | 1.06 | 0.23 | 0.30 | 0.10 | 5.10 | 4.56 | 4.57 | -0.26 | 0.20 | 0.12 | 1.684 | 1.408 | 155.60 | 26.7 |
| 11.0 | 0.35 | 0.83 | 0.92 | 0.32 | 0.20 | 0.02 | 5.04 | 4.72 | 4.83 | -0.02 | 0.42 | 0.04 | 1.676 | 1.452 | 161.88 | 27.7 |
| 11.1 | 0.25 | 0.69 | 0.35 | 0.25 | 0.02 | 0.04 | 4.94 | 4.82 | 4.85 | 0.14 | 0.40 | 0.03 | 1.631 | 1.494 | 168.04 | 28.8 |
| 11.2 | -0.06 | 0.14 | 0.20 | 0.11 | -0.21 | 0.09 | 4.81 | 4.70 | 4.76 | 0.21 | 0.28 | 0.02 | 1.557 | 1.528 | 173.42 | 29.8 |
| 11.3 | -0.11 | 0.40 | -0.03 | -0.02 | -0.11 | 0.15 | 4.46 | 4.48 | 4.29 | 0.09 | 0.24 | 0.20 | 1.500 | 1.470 | 168.42 | 28.7 |
| 11.4 | -0.24 | 0.16 | 0.02 | -0.07 | -0.16 | 0.06 | 4.67 | 4.80 | 4.25 | 0.10 | 0.13 | 0.29 | 1.509 | 1.516 | 175.13 | 29.7 |
| 11.5 | -0.48 | 0.03 | -0.05 | -0.05 | -0.12 | -0.14 | 4.37 | 4.86 | 4.34 | -0.05 | 0.13 | 0.33 | 1.476 | 1.532 | 178.52 | 30.4 |
| 11.6 | -0.66 | -0.69 | -0.22 | 0.10 | -0.11 | -0.09 | 4.32 | 4.57 | 4.29 | -0.06 | 0.08 | 0.22 | 1.396 | 1.572 | 184.87 | 32.0 |
| 11.7 | -0.71 | -0.84 | -0.44 | 0.06 | -0.01 | -0.22 | 3.83 | 4.07 | 4.01 | 0.19 | 0.12 | 0.18 | 1.297 | 1.531 | 181.57 | 31.9 |
| 11.8 | -0.72 | -0.66 | -0.57 | -0.18 | -0.05 | -0.24 | 3.57 | 3.85 | 3.75 | 0.09 | 0.08 | 0.09 | 1.251 | 1.488 | 178.00 | 31.3 |
| 11.9 | -0.68 | -0.78 | -0.50 | 0.04 | -0.07 | -0.14 | 3.59 | 3.68 | 3.62 | -0.08 | 0.19 | -0.02 | 1.232 | 1.474 | 177.74 | 31.1 |
| 12.0 | -0.67 | -0.78 | -0.42 | -0.02 | -0.19 | -0.09 | 3.48 | 3.63 | 3.60 | 0.09 | 0.14 | 0.06 | 1.224 | 1.458 | 177.30 | 30.8 |
| 12.1 | -0.73 | -0.81 | -0.70 | -0.11 | -0.17 | -0.12 | 3.41 | 3.34 | 3.53 | 0.07 | 0.03 | 0.04 | 1.174 | 1.458 | 178.84 | 31.5 |
| 12.2 | -0.67 | -0.62 | -0.56 | -0.16 | -0.11 | -0.15 | 3.29 | 3.35 | 3.29 | -0.09 | 0.09 | 0.13 | 1.172 | 1.411 | 174.43 | 30.1 |
| 12.3 | -0.77 | -0.77 | -0.62 | -0.02 | -0.13 | -0.14 | 3.15 | 3.25 | 3.32 | -0.09 | 0.11 | 0.01 | 1.140 | 1.422 | 177.28 | 30.9 |
| 12.4 | -0.83 | -1.02 | -0.76 | 0.04 | -0.18 | -0.10 | 3.11 | 3.28 | 3.35 | -0.07 | 0.13 | 0.00 | 1.116 | 1.455 | 182.83 | 32.3 |
| 12.5 | -0.72 | -0.83 | -0.83 | -0.03 | -0.15 | -0.18 | 2.92 | 2.83 | 3.21 | -0.01 | 0.06 | 0.06 | 1.073 | 1.393 | 176.49 | 31.2 |
| 12.6 | -0.63 | -0.65 | -0.86 | 0.07 | -0.21 | -0.18 | 2.92 | 2.84 | 2.95 | -0.10 | 0.00 | 0.01 | 1.067 | 1.361 | 173.83 | 30.4 |
| 12.7 | -0.83 | -0.78 | -0.85 | 0.04 | -0.13 | -0.12 | 2.96 | 2.97 | 2.78 | -0.04 | 0.03 | -0.07 | 1.048 | 1.385 | 178.32 | 31.5 |
| 12.8 | -0.81 | -0.93 | -0.89 | 0.07 | -0.19 | -0.15 | 2.59 | 2.69 | 2.77 | -0.08 | 0.00 | -0.02 | 0.986 | 1.360 | 176.45 | 31.9 |
| 13.0 | -0.83 | -0.77 | -0.71 | 0.10 | -0.15 | -0.07 | 2.83 | 2.50 | 2.59 | 0.05 | -0.06 | -0.12 | 0.995 | 1.327 | 174.86 | 30.8 |
| 13.5 | -1.05 | -0.98 | -1.00 | -0.04 | -0.02 | -0.09 | 2.20 | 2.13 | 2.22 | -0.03 | -0.06 | -0.01 | 0.836 | 1.307 | 178.80 | 34.2 |
| 14.0 | -0.91 | -0.81 | -0.77 | -0.04 | -0.06 | -0.07 | 1.67 | 1.85 | 1.65 | -0.01 | -0.03 | -0.03 | 0.737 | 1.171 | 166.17 | 32.9 |
| 14.5 | -0.63 | -0.73 | -0.55 | 0.07 | -0.03 | -0.04 | 1.51 | 1.54 | 1.47 | -0.06 | -0.03 | -0.06 | 0.706 | 1.065 | 156.58 | 30.2 |
| 15.0 | -0.61 | -0.54 | -0.50 | 0.01 | -0.02 | -0.03 | 1.18 | 1.29 | 1.25 | -0.01 | -0.08 | -0.04 | 0.635 | 0.976 | 148.43 | 30.1 |
| 15.5 | -0.37 | -0.40 | -0.32 | 0.06 | -0.04 | 0.01 | 1.09 | 1.14 | 1.14 | 0.03 | -0.04 | -0.07 | 0.639 | 0.879 | 138.10 | 26.2 |
| 16.0 | -0.29 | -0.38 | -0.31 | -0.01 | -0.03 | 0.02 | 0.99 | 0.97 | 1.00 | 0.01 | 0.00 | -0.01 | 0.596 | 0.826 | 133.88 | 26.2 |
| 16.5 | -0.19 | -0.20 | -0.13 | -0.03 | -0.01 | -0.02 | 0.98 | 1.04 | 0.98 | 0.07 | -0.08 | -0.10 | 0.649 | 0.770 | 128.82 | 21.8 |
| 17.0 | -0.10 | -0.14 | -0.13 | 0.04 | -0.01 | 0.04 | 0.91 | 0.90 | 0.88 | 0.00 | -0.03 | 0.02 | 0.623 | 0.718 | 123.63 | 20.9 |
| 17.5 | -0.14 | -0.16 | -0.14 | -0.02 | -0.01 | 0.01 | 0.77 | 0.74 | 0.81 | 0.02 | -0.01 | -0.01 | 0.566 | 0.683 | 121.11 | 22.4 |
| 18.0 | -0.07 | -0.07 | -0.06 | -0.02 | 0.01 | -0.01 | 0.68 | 0.72 | 0.74 | -0.01 | 0.00 | -0.04 | 0.571 | 0.625 | 114.05 | 20.1 |
| 18.5 | -0.04 | -0.03 | 0.00 | -0.01 | -0.02 | 0.00 | 0.63 | 0.63 | 0.70 | 0.02 | -0.01 | -0.01 | 0.561 | 0.584 | 109.56 | 19.3 |
| 19.0 | 0.03 | 0.04 | 0.03 | 0.00 | 0.00 | -0.01 | 0.58 | 0.62 | 0.64 | 0.00 | -0.02 | -0.01 | 0.569 | 0.539 | 103.72 | 17.3 |
| 19.5 | 0.06 | 0.03 | 0.05 | 0.00 | 0.00 | 0.02 | 0.56 | 0.57 | 0.59 | -0.01 | -0.03 | -0.01 | 0.557 | 0.513 | 101.44 | 17.1 |
| 20.0 | 0.14 | 0.09 | 0.09 | -0.01 | 0.01 | 0.00 | 0.52 | 0.51 | 0.53 | -0.01 | -0.03 | -0.01 | 0.564 | 0.459 | 93.06 | 15.1 |
| 20.5 | 0.13 | 0.14 | 0.14 | 0.01 | 0.02 | 0.00 | 0.49 | 0.48 | 0.51 | 0.01 | -0.01 | 0.00 | 0.570 | 0.433 | 90.05 | 14.1 |
| 21.0 | 0.16 | 0.16 | 0.14 | 0.00 | 0.01 | 0.01 | 0.44 | 0.46 | 0.47 | -0.01 | -0.01 | -0.02 | 0.562 | 0.405 | 86.13 | 13.7 |
| 21.5 | 0.18 | 0.17 | 0.15 | 0.00 | 0.00 | 0.01 | 0.41 | 0.41 | 0.39 | 0.01 | -0.01 | -0.02 | 0.550 | 0.368 | 80.11 | 13.3 |
| 22.0 | 0.19 | 0.23 | 0.19 | 0.00 | 0.00 | -0.01 | 0.38 | 0.37 | 0.36 | 0.01 | 0.01 | 0.00 | 0.559 | 0.332 | 73.99 | 12.0 |
| 22.5 | 0.21 | 0.22 | 0.24 | 0.00 | 0.00 | 0.01 | 0.31 | 0.37 | 0.34 | -0.01 | 0.01 | -0.01 | 0.563 | 0.303 | 69.04 | 11.2 |
| 23.0 | 0.27 | 0.24 | 0.24 | 0.01 | -0.01 | 0.01 | 0.30 | 0.30 | 0.31 | -0.01 | -0.01 | -0.01 | 0.566 | 0.268 | 62.58 | 10.3 |
| 23.5 | 0.30 | 0.28 | 0.28 | 0.01 | 0.01 | 0.01 | 0.27 | 0.27 | 0.28 | 0.01 | 0.00 | 0.00 | 0.585 | 0.232 | 55.21 | 8.8 |
| 24.0 | 0.33 | 0.32 | 0.33 | 0.00 | 0.00 | 0.00 | 0.24 | 0.25 | 0.24 | 0.01 | 0.01 | 0.00 | 0.606 | 0.202 | 49.17 | 7.5 |
| 24.5 | 0.34 | 0.34 | 0.34 | 0.00 | -0.01 | 0.01 | 0.22 | 0.23 | 0.22 | 0.00 | 0.00 | 0.00 | 0.613 | 0.184 | 45.58 | 7.0 |
| 25.0 | 0.38 | 0.37 | 0.37 | 0.00 | 0.00 | 0.00 | 0.21 | 0.21 | 0.21 | 0.00 | -0.01 | 0.00 | 0.633 | 0.166 | 42.05 | 6.0 |

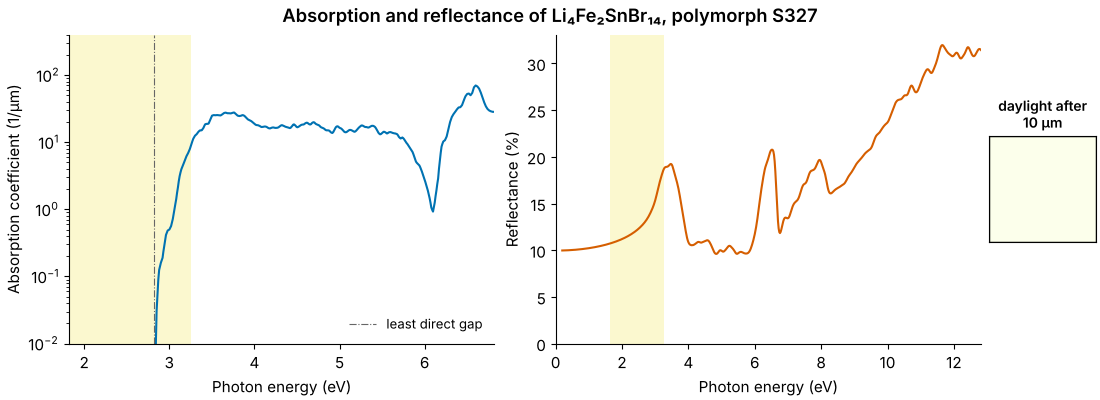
The absorption coefficient of the mean permittivity (left), and the reflectance face on as a mean over polarisations, smoothed by 0.05 eV (middle), moved up by 0.73 eV to HSE06's gap. Yellow marks the visible range. The square is the colour of daylight after 10 µm of the crystal, with no loss to reflection.

Daylight that has passed 10 µm of the crystal has the CIELAB coordinates L* 100, a* -6, b* 10, which is pale yellow-green. With no shift it has L* 64, a* 70, b* 109, which is orange. Daylight and the eye are the CIE's standards, D65 and the observer of 1931.

These are the most prominent peaks of the mean ε₂ between bands below 13 eV, after smoothing by 0.1 eV. The shares are those of the transitions within 0.25 eV of each, by the shells on which they start and end.

| Energy (eV) | ε₂ | Largest shares |
| --- | --- | --- |
| 3.60 | 2.99 | Br p → Fe d 62% and Br p → Br p 24% |
| 6.56 | 3.34 | Br p → Br p 29%, Br p → Fe d 26% and Br p → Sn s 11% |
| 7.98 | 3.63 | Br p → Sn p 35%, Br p → Br p 25% and Br p → Br s 14% |
| 10.28 | 5.21 | Br p → Br d 31%, Br p → Br p 25% and Br p → Br s 8% |

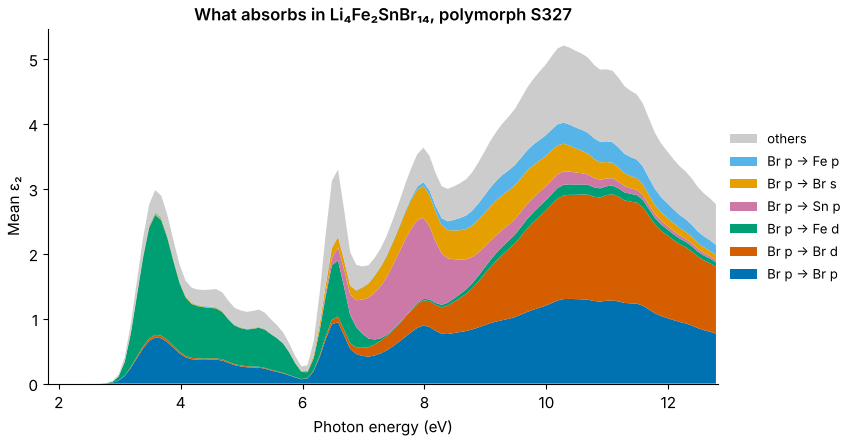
The mean ε₂, moved up by 0.73 eV to HSE06's gap, smoothed by 0.1 eV and split by the shells on which its transitions start and end. The shares are those at the coarser mesh's points, by the states' weights in the atoms' spheres.

#### Energy loss and films

A fast electron loses energy in proportion to −Im(1/ε), which peaks at a plasmon, where ε₁ passes through zero. A peak at which ε₁ stays far from zero comes from transitions between bands, and the main plasmon can lie above the range shown. Local fields, which are left out, move such peaks, and transitions above 30 eV count here only by their static part.

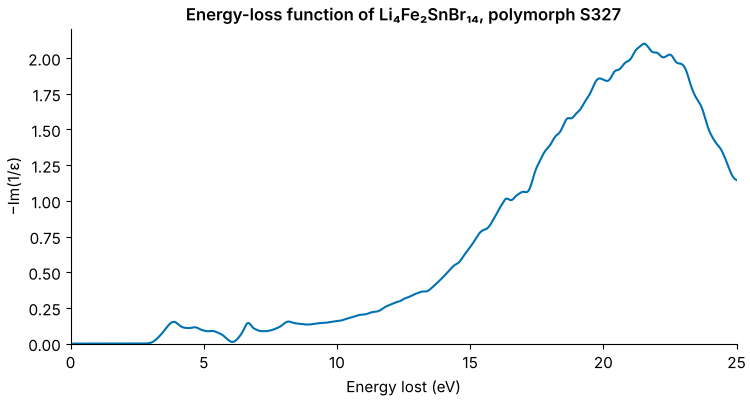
The loss function of the mean permittivity, as fast electrons would see it at small angles, moved up by 0.73 eV to HSE06's gap, smoothed by 0.1 eV.

| Peak (eV) | −Im(1/ε) | ε₁ there | ε₂ there |
| --- | --- | --- | --- |
| 21.54 | 2.10 | 0.17 | 0.39 |

A free-standing film of thickness d passes the share |(1 − r²) e^(iδ) / (1 − r² e^(2iδ))|² of the light, with r = (√ε − 1)/(√ε + 1) and δ = 2π √ε d/λ. The table gives it in %, for the mean permittivity.

| Wavelength (nm) | 50 nm | 200 nm | 1000 nm |
| --- | --- | --- | --- |
| 193 | 12.0 | 0.1 | 0.0 |
| 248 | 38.3 | 3.2 | 0.0 |
| 355 | 21.2 | 0.6 | 0.0 |
| 405 | 51.7 | 50.5 | 23.3 |
| 486 | 61.7 | 72.3 | 63.4 |
| 589 | 69.0 | 67.2 | 89.5 |
| 656 | 72.9 | 82.0 | 96.6 |
| 1064 | 86.8 | 77.8 | 71.6 |
| 1550 | 93.2 | 66.6 | 66.6 |
| 2500 | 97.2 | 74.8 | 67.3 |

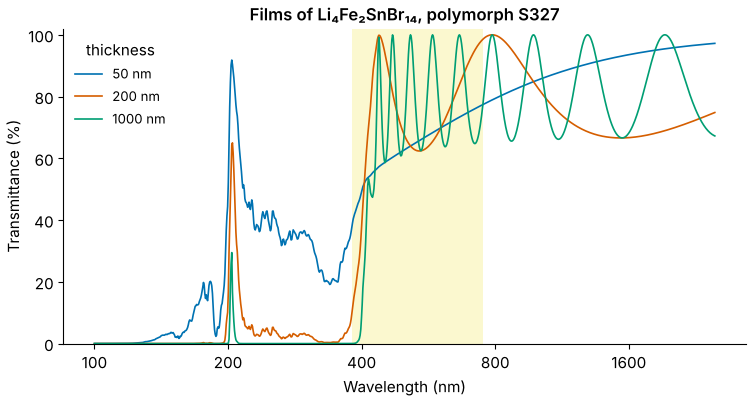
The transmittance of free-standing films of fine grains, with their interference fringes, moved up by 0.73 eV to HSE06's gap. Yellow marks the visible range.

#### Refractive index

Under the gap the principal indices are the roots of the tensor's eigenvalues, and the birefringence is the greatest less the least. The lattice's part, which lowers the index in the infrared, is left out.

| Wavelength (nm) | Least | Middle | Greatest | Mean | Birefringence |
| --- | --- | --- | --- | --- | --- |
| 486 | 2.016 | 2.090 | 2.168 | 2.091 | 0.152 |
| 589 | 1.957 | 2.018 | 2.077 | 2.017 | 0.120 |
| 656 | 1.938 | 1.996 | 2.049 | 1.994 | 0.111 |
| 1064 | 1.898 | 1.948 | 1.992 | 1.946 | 0.093 |
| 1550 | 1.887 | 1.935 | 1.976 | 1.933 | 0.089 |
| 2500 | 1.882 | 1.929 | 1.968 | 1.926 | 0.087 |
| 5000 | 1.879 | 1.925 | 1.965 | 1.923 | 0.086 |

The Abbe number is (n₅₈₉ − 1)/(n₄₈₆ − n₆₅₆) = 1.0172/0.09705 = 10. Infrared phonons and excitons, which are missing, would both lower it.

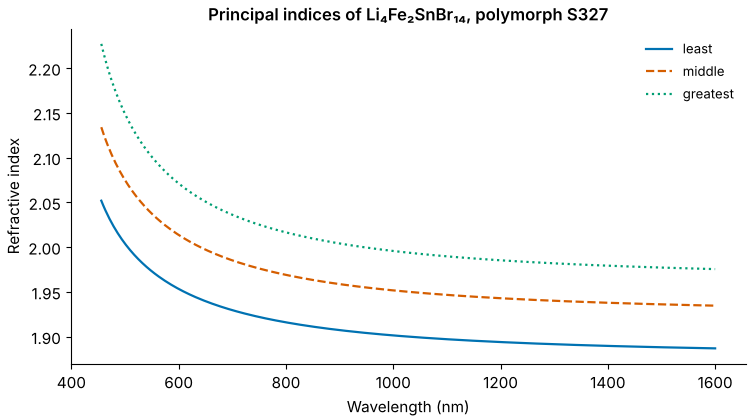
The three principal refractive indices where the crystal doesn't absorb by direct transitions, moved up by 0.73 eV to HSE06's gap. The lattice's part is left out.

Up to 2.12 eV the mean permittivity fits Sellmeier's form n² = 2.6113 + 1.0845 λ²/(λ² − 0.08915), with λ in µm, and misses by 2.4e-04 as a root mean square. From it come the group index, n − λ dn/dλ, and the dispersion of the group velocity, λ³/(2πc²) d²n/dλ². The lattice's part, which turns the dispersion negative in the infrared, is left out.

| Wavelength (nm) | Index | Group index | Dispersion (fs²/mm) |
| --- | --- | --- | --- |
| 589 | 2.018 | 2.268 | 1112 |
| 656 | 1.995 | 2.174 | 823 |
| 1064 | 1.946 | 1.998 | 323 |
| 1550 | 1.933 | 1.956 | 194 |
| 2500 | 1.927 | 1.935 | 112 |

#### As a solar absorber

A film of thickness d with a mirror behind it absorbs the share 1 − exp(−2αd) of each energy in the standard spectrum AM1.5G (ASTM G173, 1000 W/m²), which gives its short-circuit current J. Its dark current is taken as the emission of a perfect absorber with its gap of 2.7317 eV, without spin–orbit coupling, at 300 K: J₀ = 2πq (kT)³ (x² + 2x + 2) exp(−x)/(h³c²) = 4.01e-40 mA/cm², with q the electron's charge and x the gap over kT. So a weak edge lowers the current, and isn't allowed to raise the open-circuit voltage, V = kT ln(J/J₀ + 1)/q. The efficiency is the greatest power on the diode's curve, J × V × the fill factor, over the sunlight's. All the sunlight above the gap would give 3.7 mA/cm² and 8.3%, which is Shockley and Queisser's limit. Defects, reflection and transport are left out.

| Thickness (nm) | J (mA/cm²) | Share of the light above the gap (%) | V (V) | Fill factor | Efficiency (%) |
| --- | --- | --- | --- | --- | --- |
| 50 | 1.01 | 27 | 2.346 | 0.940 | 2.2 |
| 100 | 1.29 | 35 | 2.352 | 0.940 | 2.8 |
| 200 | 1.52 | 41 | 2.356 | 0.940 | 3.4 |
| 500 | 1.83 | 50 | 2.361 | 0.940 | 4.1 |
| 1000 | 2.09 | 57 | 2.364 | 0.940 | 4.6 |
| 2000 | 2.34 | 63 | 2.367 | 0.940 | 5.2 |
| 5000 | 2.59 | 70 | 2.370 | 0.940 | 5.8 |

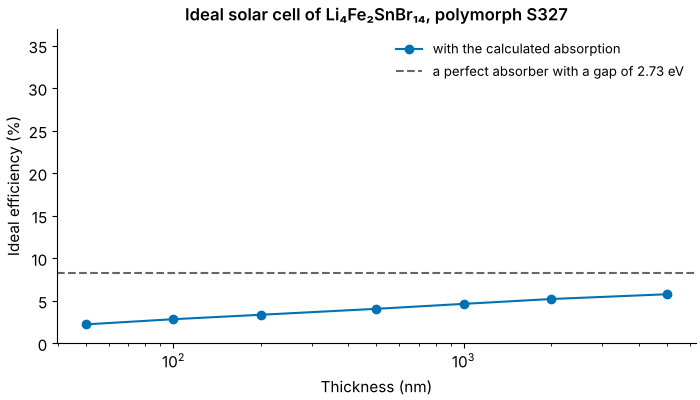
An ideal solar cell's efficiency against the film's thickness, with two passes of the light and a perfect absorber's dark current.

#### Error bars

Each value was found again from the coarser mesh's spectrum, and with the gap raised by its own error bar. Its error bar is the root of the sum of the two changes' squares. That covers the sampling of the Brillouin zone alone, and not along a₃, where both meshes have the same count. The last column has each value with r²SCAN+rVV10+U's own gap, and so shows how much it hangs on the functional. Neither covers excitons, local fields or the lattice's motion.

|  | Finer mesh | Coarser mesh | Gap raised by its error bar | ± | With no shift |
| --- | --- | --- | --- | --- | --- |
| Mean electronic permittivity after the shift | 3.696 | 3.713 | 3.664 | 0.037 | 4.005 |
| Least principal permittivity | 3.528 | 3.559 | 3.500 | 0.042 | 3.798 |
| Greatest principal permittivity | 3.855 | 3.857 | 3.820 | 0.036 | 4.204 |
| Mean index at 589 nm | 2.0172 | 2.0229 | 2.0025 | 0.0158 | – |
| Birefringence at 589 nm without local fields | 0.1197 | 0.1096 | 0.1151 | 0.0111 | – |
| Abbe number | 10.5 | 10.4 | 11.5 | 1.0 | – |
| Energy at which absorption first reaches 1 per µm (eV) | 3.061 | 3.048 | 3.148 | 0.088 | 2.346 |
| Absorption 0.5 eV above the least direct gap (1/µm) | 13.13 | 12.86 | 13.49 | 0.45 | 10.12 |
| Absorption 1 eV above the least direct gap (1/µm) | 24.51 | 25.17 | 25.10 | 0.89 | 19.50 |
| Ideal solar efficiency of a 500 nm film (%) | 4.06 | 4.26 | 3.31 | 0.78 | 14.02 |
| Ideal solar efficiency of a 2 µm film (%) | 5.22 | 5.42 | 4.27 | 0.97 | 16.48 |
| Solar limit of a perfect absorber with the same gap (%) | 8.26 | 8.26 | 6.82 | 1.44 | 22.83 |
| Reflectance at 589 nm (%) | 11.37 | 11.45 | 11.15 | 0.23 | 14.33 |

The error bar of HSE06's gaps is the 0.0886 eV between its two meshes, and covers the mesh alone.

#### Limits

The least gap is 0.09 eV under the least direct one, and absorption between the two, which needs a phonon, a turned spin or both, is left out.

The shift rests on HSE06. Another hybrid can give another gap, which the error bars don't cover.

Local fields differ between the axes, so they can change the birefringence by far more than its error bar here. A self-consistent response to a field includes them, and this spectrum doesn't.

Transitions within an open shell (d–d or f–f), which are weak but can set a crystal's colour, aren't described by independent electrons. Nor are the multiplets and the pull of a hole left in such a shell, so an edge that starts on one is rough.



Further known sources of error: the limited number of empty bands.
